# Simulated properties of RbVPo3, polymorph S8

The nominal charges in RbVPo3 are Rb +1, V +5 and Po -2. A structure search gave the polymorphs and their orderings their names. PET-MAD and PET-OMat are open learned potentials, and are named wherever they're used. Our DFT code, like VASP, is a plane-wave DFT code. These logs supplement a report on the compound, whose other calculations supply the inputs that aren't derived here.

S8, an ordered state, as partly relaxed in r²SCAN+rVV10 with no U, in fractional coordinates:
P1; a 7.912, b 13.726, c 17.196, α 104.9, β 90.1, γ 90.1
Rb 0.500 0.744 0.788
Rb 0.499 0.621 0.403
Rb 0.938 0.000 0.004
Rb 0.011 0.848 0.600
Rb 0.991 0.730 0.214
Rb 0.002 0.243 0.782
Rb 0.001 0.125 0.409
Rb 0.417 0.520 0.006
Rb 0.497 0.351 0.595
Rb 0.493 0.225 0.216
V 0.008 0.427 0.327
V 0.998 0.366 0.143
V 0.520 0.097 0.840
V 0.504 0.041 0.676
V 0.486 0.971 0.488
V 0.520 0.927 0.331
V 0.513 0.882 0.150
V 0.991 0.588 0.844
V 0.999 0.543 0.673
V 0.004 0.486 0.486
Po 0.765 0.866 0.412
Po 0.002 0.627 0.402
Po 0.746 0.369 0.404
Po 0.649 0.774 0.999
Po 0.816 0.354 0.000
Po 0.563 0.169 0.999
Po 0.745 0.096 0.591
Po 0.499 0.847 0.597
Po 0.754 0.601 0.591
Po 0.505 0.250 0.783
Po 0.776 0.990 0.784
Po 0.254 0.992 0.793
Po 0.764 0.984 0.220
Po 0.501 0.730 0.212
Po 0.749 0.475 0.217
Po 0.264 0.370 0.406
Po 0.501 0.123 0.412
Po 0.240 0.864 0.398
Po 0.160 0.266 0.996
Po 0.404 0.945 0.019
Po 0.957 0.616 0.999
Po 0.254 0.601 0.595
Po 0.999 0.352 0.591
Po 0.250 0.095 0.595
Po 0.002 0.747 0.793
Po 0.254 0.487 0.787
Po 0.735 0.489 0.777
Po 0.251 0.475 0.210
Po 0.001 0.222 0.213
Po 0.258 0.982 0.224
Rb has 10 to 12 Po at 3.63–4.65 Å (uncounted ones from 4.47); V has 4 to 6 Po at 2.54–3.04 Å; V–V contacts of 2.63–2.84 Å; Po–Po contacts of 2.97–3.22 Å.
By those neighbours, the Rb polyhedra share corners, edges and faces with one another and form a three-dimensional network; the V polyhedra share faces with one another and form isolated groups. All the bonds between cations and anions together form a three-dimensional network.

A calculation below may use another cell or other axes, or relax the structure again.

## Magnetism of RbVPo3, polymorph S8

These runs are our DFT code's, and start from VASP's structure. Unless another functional is named they are based on r²SCAN, with a Hubbard U where the polymorph has one.

These runs look for the magnetic ground state. They fix a Hubbard U, try several fillings of the open shells, and go on to compare spin orders where there are any to compare.

Starting structure, polymorph S8, from a relaxation in r²SCAN+rVV10 that didn't meet its tolerances
atoms  volume (Å³ an atom)
50     36.097

The state that goes on, after relaxation of the cell and atoms in r²SCAN+D4, polymorph S8
state    atoms  volume (Å³ an atom)  space group  E (eV)         gap (eV)  moments (μB)
start 1  50     36.529               P1           -569135.77577  0.0       V |m| 0.02 to 2.11 Po |m| 0.00 to 0.18

The primitive cell to which the supercells and wavevectors below refer, and its spins, polymorph S8
a =   7.8827  -0.0104   0.0504  (Å; length 7.883)
b =  -0.0504  13.7143   0.0376  (Å; length 13.714)
c =   0.0926  -4.3634  16.8838  (Å; length 17.439)
element  fractional position   moment (μB)
V        0.0507 0.4197 0.3146  -1.75
V        0.0209 0.3643 0.1395  +1.18
V        0.4944 0.0915 0.8559  -1.21
V        0.5192 0.0377 0.6825  +1.99
V        0.4561 0.9939 0.5027  +1.83
V        0.5578 0.9225 0.3177  -1.75
V        0.5149 0.8809 0.1394  -1.50
V        0.9960 0.5403 0.6790  +2.11
V        0.9675 0.4827 0.4965  +1.94

The order that is called the lowest from here on, polymorph S8
uuudduuddddduudduu in 200/010/001

The lowest order after its own relaxation in r²SCAN+D4, polymorph S8. A supercell has its own k-mesh, so this energy doesn't compare with the primitive cell's
state         atoms  volume (Å³ an atom)  space group  E (eV)          gap (eV)  moments (μB)
lowest order  100    36.614               P1           -1138272.35927  0.171     V |m| 0.16 to 2.06 Po |m| 0.00 to 0.20



Our DFT code, the lowest of the runs with spin–orbit coupling, polymorph S8. Fully relativistic potentials give this energy a zero of its own
Magnetization: |M| = 0.0000 μB,  M = (+0.0000, +0.0000, -0.0000) μB
E sigma→0 (E₀):  -1134442.291103 eV

Our DFT code, high-frequency dielectric response in HSE06, polymorph S8
The run gave no tensor, so it sets no share of exact exchange, and the final method is HSE06+D4.

The calculations on polymorph S8 stopped here
The hybrid's relaxation didn't end.

### Limits

An order is the lowest only among the collinear ones that were tried, and on the one state of the open shells that they started from. Any temperature is for classical spins with fitted couplings. For an open f shell that isn't half filled, those leave out the shell's large anisotropy, and the temperature is no prediction.

## Thermal conductivity of the lattice of polymorph S8

The potential here is PET-MAD (pet-mad-s v1.6.0), an open one that learned r²SCAN and covers these elements. It has no spin–orbit coupling, and no bar covers that. Po is given a mass of 208.98, and the heat and damage of radioactive decay are left out.

Phonons carry heat in two ways. Each mode travels as a particle until it is scattered, which gives κ = Σ c·v·v·τ/V from its heat capacity c, group velocity v and lifetime τ. Where branches lie closer together than their widths, heat also passes between them like a wave. That second part, the coherence, comes from the terms of the Green–Kubo formula that join two different branches at one wave vector, each weighted by a Lorentzian of their difference in frequency with the sum of their widths. It is negligible in simple crystals, but its share grows with temperature, and it can dominate in large or soft cells. Both need the modes' widths, and so the cubic part of the energy.

### Polymorph S8

The structure (50 atoms in the primitive cell) is at rest in the potential, and its harmonic constants come from a supercell of 200 atoms.

#### How anharmonic it is

Six supercells were drawn at each temperature from the harmonic phonons' own distribution of displacements, with zero-point motion and without modes under 0.3 THz. The measure is the rms of the force that the harmonic constants miss, over the rms of the whole force. Perturbation theory is taken here to be rough where that passes 0.4.

| T (K) | All atoms | V | Rb | Po |
| --- | --- | --- | --- | --- |
| 100 | 0.247 | 0.281 | 0.265 | 0.219 |
| 300 | 0.385 | 0.401 | 0.397 | 0.372 |
| 600 | 0.477 | 0.485 | 0.585 | 0.450 |

#### Third-order force constants

Each atom of the primitive cell was moved by ±0.03 Å along each axis, together with each atom within 6.66 Å of it, in a supercell of 100 atoms. That took 54,288 supercells. From the force F on a third atom, Φ = −[F(+,+) − F(+,−) − F(−,+) + F(−,−)]/(4h²), where h is the step. The constants were kept for the 22,502 ordered sets of three atoms, the first in the primitive cell, that all lie within that range of one another. They should not depend on the order of the three, and averaging over the orders changed them by 0.85%. They should also sum to zero over any one atom, since moving the whole crystal costs nothing. The cut-off breaks that rule slightly, and restoring it changed them by 2.48%.

#### Widths

A mode decays into two others, or merges with one, at a rate given by the golden rule, and its width is that rate over 2π. The sum runs over a mesh of 84 wave vectors, of which 43 are distinct, with tetrahedra for the conservation of energy. Natural isotopes add a width that doesn't depend on temperature. Widths here are full widths in THz, and a lifetime is τ = 1/(2π × width). These are the optical modes at Γ. The rule fails for a mode that is wider than its frequency, and overstates the isotopes' width in a flat branch. No separate long-range electric term is added to the phonons, so the splitting of longitudinal from transverse optical modes is missing at Γ and rough near it.

| Mode | THz | Width at 100 K | 300 K | 600 K | From isotopes | Lifetime at 300 K (ps) |
| --- | --- | --- | --- | --- | --- | --- |
| 4 | 0.32 | 0.0528 | 0.1620 | 0.3246 | 0.0000 | 0.983 |
| 5 | 0.42 | 0.0540 | 0.1661 | 0.3329 | 0.0000 | 0.958 |
| 6 | 0.48 | 0.0899 | 0.2742 | overdamped | 0.0000 | 0.581 |
| 7 | 0.49 | 0.0237 | 0.0733 | 0.1469 | 0.0000 | 2.17 |
| 8 | 0.53 | 0.0513 | 0.1573 | 0.3154 | 0.0000 | 1.01 |
| 9 | 0.56 | 0.0619 | 0.1902 | 0.3812 | 0.0000 | 0.837 |
| 10 | 0.58 | 0.0414 | 0.1265 | 0.2534 | 0.0000 | 1.26 |
| 11 | 0.62 | 0.0435 | 0.1331 | 0.2668 | 0.0000 | 1.20 |
| 12 | 0.66 | 0.0645 | 0.1982 | 0.3974 | 0.0000 | 0.803 |
| 13 | 0.68 | 0.0476 | 0.1460 | 0.2927 | 0.0000 | 1.09 |
| 14 | 0.70 | 0.1077 | 0.3281 | 0.6572 | 0.0000 | 0.485 |
| 15 | 0.74 | 0.0702 | 0.2157 | 0.4324 | 0.0000 | 0.738 |
| 16 | 0.78 | 0.0549 | 0.1686 | 0.3380 | 0.0000 | 0.944 |
| 17 | 0.81 | 0.0478 | 0.1461 | 0.2927 | 0.0000 | 1.09 |
| 18 | 0.82 | 0.0453 | 0.1385 | 0.2775 | 0.0000 | 1.15 |
| 19 | 0.83 | 0.0488 | 0.1490 | 0.2985 | 0.0000 | 1.07 |
| 20 | 0.87 | 0.0749 | 0.2285 | 0.4577 | 0.0000 | 0.697 |
| 21 | 0.89 | 0.1304 | 0.3977 | 0.7967 | 0.0000 | 0.400 |
| 22 | 0.91 | 0.0983 | 0.2992 | 0.5993 | 0.0000 | 0.532 |
| 23 | 0.95 | 0.1760 | 0.5373 | overdamped | 0.0001 | 0.296 |
| 24 | 0.96 | 0.1447 | 0.4417 | 0.8850 | 0.0000 | 0.360 |
| 25 | 0.98 | 0.0502 | 0.1546 | 0.3101 | 0.0000 | 1.03 |
| 26 | 1.00 | 0.1459 | 0.4438 | 0.8890 | 0.0000 | 0.359 |
| 27 | 1.02 | 0.1414 | 0.4308 | 0.8628 | 0.0000 | 0.369 |
| 28 | 1.03 | 0.0541 | 0.1648 | 0.3301 | 0.0000 | 0.966 |
| 29 | 1.05 | 0.0935 | 0.2853 | 0.5716 | 0.0000 | 0.558 |
| 30 | 1.07 | 0.0671 | 0.2045 | 0.4096 | 0.0000 | 0.778 |
| 31 | 1.09 | 0.0796 | 0.2417 | 0.4841 | 0.0001 | 0.658 |
| 32 | 1.12 | 0.1248 | 0.3785 | 0.7579 | 0.0002 | 0.420 |
| 33 | 1.15 | 0.0863 | 0.2622 | 0.5251 | 0.0000 | 0.607 |
| 34 | 1.18 | 0.1575 | 0.4792 | 0.9598 | 0.0003 | 0.332 |
| 35 | 1.19 | 0.1149 | 0.3490 | 0.6989 | 0.0001 | 0.456 |
| 36 | 1.22 | 0.1396 | 0.4246 | 0.8505 | 0.0000 | 0.375 |
| 37 | 1.25 | 0.0728 | 0.2212 | 0.4429 | 0.0000 | 0.720 |
| 38 | 1.26 | 0.0372 | 0.1130 | 0.2263 | 0.0000 | 1.41 |
| 39 | 1.29 | 0.0882 | 0.2678 | 0.5363 | 0.0001 | 0.594 |
| 40 | 1.30 | 0.1185 | 0.3584 | 0.7174 | 0.0001 | 0.444 |
| 41 | 1.34 | 0.1680 | 0.5074 | 1.0154 | 0.0001 | 0.314 |
| 42 | 1.37 | 0.0922 | 0.2843 | 0.5704 | 0.0001 | 0.560 |
| 43 | 1.40 | 0.1634 | 0.4941 | 0.9891 | 0.0001 | 0.322 |
| 44 | 1.42 | 0.1992 | 0.6090 | 1.2207 | 0.0001 | 0.261 |
| 45 | 1.44 | 0.1104 | 0.3342 | 0.6691 | 0.0001 | 0.476 |
| 46 | 1.45 | 0.0719 | 0.2172 | 0.4347 | 0.0003 | 0.732 |
| 47 | 1.46 | 0.0885 | 0.2679 | 0.5363 | 0.0002 | 0.594 |
| 48 | 1.50 | 0.1145 | 0.3463 | 0.6932 | 0.0003 | 0.459 |
| 49 | 1.51 | 0.1144 | 0.3446 | 0.6895 | 0.0002 | 0.462 |
| 50 | 1.51 | 0.0528 | 0.1606 | 0.3217 | 0.0002 | 0.990 |
| 51 | 1.55 | 0.0630 | 0.1933 | 0.3876 | 0.0001 | 0.823 |
| 52 | 1.56 | 0.1150 | 0.3489 | 0.6988 | 0.0003 | 0.456 |
| 53 | 1.58 | 0.0571 | 0.1727 | 0.3456 | 0.0004 | 0.919 |
| 54 | 1.60 | 0.0854 | 0.2574 | 0.5151 | 0.0001 | 0.618 |
| 55 | 1.61 | 0.1322 | 0.4019 | 0.8051 | 0.0002 | 0.396 |
| 56 | 1.62 | 0.1660 | 0.5009 | 1.0024 | 0.0002 | 0.318 |
| 57 | 1.64 | 0.1269 | 0.3876 | 0.7769 | 0.0003 | 0.410 |
| 58 | 1.64 | 0.0663 | 0.2034 | 0.4079 | 0.0003 | 0.781 |
| 59 | 1.66 | 0.0777 | 0.2433 | 0.4891 | 0.0002 | 0.653 |
| 60 | 1.67 | 0.1127 | 0.3465 | 0.6951 | 0.0002 | 0.459 |
| 61 | 1.69 | 0.0726 | 0.2185 | 0.4371 | 0.0003 | 0.727 |
| 62 | 1.70 | 0.0739 | 0.2236 | 0.4475 | 0.0002 | 0.711 |
| 63 | 1.72 | 0.1180 | 0.3542 | 0.7084 | 0.0002 | 0.449 |
| 64 | 1.73 | 0.0883 | 0.2686 | 0.5379 | 0.0003 | 0.592 |
| 65 | 1.74 | 0.0579 | 0.1749 | 0.3500 | 0.0001 | 0.910 |
| 66 | 1.76 | 0.1103 | 0.3311 | 0.6622 | 0.0002 | 0.480 |
| 67 | 1.78 | 0.0996 | 0.3015 | 0.6037 | 0.0002 | 0.528 |
| 68 | 1.78 | 0.0715 | 0.2169 | 0.4344 | 0.0001 | 0.733 |
| 69 | 1.79 | 0.0684 | 0.2063 | 0.4128 | 0.0001 | 0.771 |
| 70 | 1.81 | 0.1125 | 0.3388 | 0.6780 | 0.0002 | 0.469 |
| 71 | 1.82 | 0.1101 | 0.3342 | 0.6695 | 0.0005 | 0.475 |
| 72 | 1.82 | 0.1210 | 0.3660 | 0.7328 | 0.0002 | 0.435 |
| 73 | 1.85 | 0.0840 | 0.2522 | 0.5044 | 0.0004 | 0.630 |
| 74 | 1.85 | 0.0971 | 0.2924 | 0.5850 | 0.0004 | 0.544 |
| 75 | 1.90 | 0.0802 | 0.2410 | 0.4822 | 0.0005 | 0.659 |
| 76 | 1.91 | 0.1202 | 0.3600 | 0.7199 | 0.0007 | 0.441 |
| 77 | 1.92 | 0.0442 | 0.1342 | 0.2688 | 0.0004 | 1.18 |
| 78 | 1.93 | 0.1456 | 0.4372 | 0.8746 | 0.0007 | 0.363 |
| 79 | 1.94 | 0.0976 | 0.2919 | 0.5836 | 0.0008 | 0.544 |
| 80 | 1.97 | 0.0860 | 0.2575 | 0.5149 | 0.0004 | 0.617 |
| 81 | 1.99 | 0.1361 | 0.4074 | 0.8147 | 0.0003 | 0.390 |
| 82 | 2.02 | 0.1222 | 0.3648 | 0.7294 | 0.0003 | 0.436 |
| 83 | 2.03 | 0.1138 | 0.3396 | 0.6790 | 0.0003 | 0.468 |
| 84 | 2.05 | 0.0658 | 0.1962 | 0.3922 | 0.0004 | 0.809 |
| 85 | 2.06 | 0.1439 | 0.4291 | 0.8578 | 0.0002 | 0.371 |
| 86 | 2.09 | 0.1279 | 0.3800 | 0.7592 | 0.0005 | 0.418 |
| 87 | 2.10 | 0.0851 | 0.2541 | 0.5080 | 0.0002 | 0.626 |
| 88 | 2.11 | 0.0643 | 0.1916 | 0.3829 | 0.0002 | 0.830 |
| 89 | 2.13 | 0.0590 | 0.1764 | 0.3528 | 0.0004 | 0.900 |
| 90 | 2.15 | 0.1594 | 0.4720 | 0.9429 | 0.0003 | 0.337 |
| 91 | 2.15 | 0.0736 | 0.2190 | 0.4376 | 0.0005 | 0.725 |
| 92 | 2.17 | 0.0563 | 0.1686 | 0.3372 | 0.0003 | 0.943 |
| 93 | 2.20 | 0.0682 | 0.2036 | 0.4070 | 0.0002 | 0.781 |
| 94 | 2.20 | 0.0856 | 0.2551 | 0.5099 | 0.0002 | 0.623 |
| 95 | 2.23 | 0.0620 | 0.1853 | 0.3704 | 0.0002 | 0.858 |
| 96 | 2.24 | 0.0947 | 0.2812 | 0.5619 | 0.0005 | 0.565 |
| 97 | 2.25 | 0.1399 | 0.4153 | 0.8298 | 0.0006 | 0.383 |
| 98 | 2.26 | 0.1406 | 0.4167 | 0.8326 | 0.0003 | 0.382 |
| 99 | 2.28 | 0.0717 | 0.2175 | 0.4357 | 0.0006 | 0.730 |
| 100 | 2.30 | 0.0799 | 0.2391 | 0.4781 | 0.0004 | 0.665 |
| 101 | 2.32 | 0.1480 | 0.4505 | 0.9029 | 0.0003 | 0.353 |
| 102 | 2.35 | 0.0860 | 0.2581 | 0.5164 | 0.0003 | 0.616 |
| 103 | 2.35 | 0.1426 | 0.4260 | 0.8520 | 0.0003 | 0.373 |
| 104 | 2.37 | 0.1561 | 0.4620 | 0.9230 | 0.0003 | 0.344 |
| 105 | 2.38 | 0.0725 | 0.2160 | 0.4317 | 0.0004 | 0.735 |
| 106 | 2.40 | 0.1291 | 0.3848 | 0.7692 | 0.0001 | 0.414 |
| 107 | 2.44 | 0.0689 | 0.2044 | 0.4083 | 0.0000 | 0.779 |
| 108 | 2.46 | 0.0839 | 0.2497 | 0.4991 | 0.0000 | 0.637 |
| 109 | 2.74 | 0.1905 | 0.5816 | 1.1659 | 0.0000 | 0.274 |
| 110 | 2.86 | 0.1480 | 0.4436 | 0.8873 | 0.0000 | 0.359 |
| 111 | 2.89 | 0.0925 | 0.2870 | 0.5765 | 0.0000 | 0.555 |
| 112 | 2.93 | 0.0846 | 0.2521 | 0.5039 | 0.0000 | 0.631 |
| 113 | 3.01 | 0.0744 | 0.2306 | 0.4631 | 0.0000 | 0.690 |
| 114 | 3.06 | 0.0494 | 0.1498 | 0.3001 | 0.0000 | 1.06 |
| 115 | 3.19 | 0.1476 | 0.4560 | 0.9154 | 0.0000 | 0.349 |
| 116 | 3.31 | 0.1252 | 0.3735 | 0.7468 | 0.0000 | 0.426 |
| 117 | 3.41 | 0.0602 | 0.1816 | 0.3638 | 0.0000 | 0.876 |
| 118 | 3.46 | 0.2862 | 1.0407 | 2.1244 | 0.0000 | 0.153 |
| 119 | 3.58 | 0.0471 | 0.1393 | 0.2782 | 0.0000 | 1.14 |
| 120 | 3.76 | 0.0292 | 0.0864 | 0.1726 | 0.0000 | 1.84 |
| 121 | 4.16 | 0.4573 | 1.4030 | 2.8132 | 0.0022 | 0.113 |
| 122 | 4.22 | 0.2709 | 0.8516 | 1.7127 | 0.0008 | 0.187 |
| 123 | 4.68 | 0.2880 | 0.8683 | 1.7386 | 0.0009 | 0.183 |
| 124 | 4.77 | 0.4250 | 1.2651 | 2.5292 | 0.0009 | 0.126 |
| 125 | 4.88 | 0.1894 | 0.5929 | 1.1917 | 0.0000 | 0.268 |
| 126 | 4.91 | 0.2403 | 0.7540 | 1.5158 | 0.0000 | 0.211 |
| 127 | 5.66 | 0.0793 | 0.2309 | 0.4606 | 0.0014 | 0.685 |
| 128 | 5.76 | 0.1440 | 0.4252 | 0.8494 | 0.0000 | 0.374 |
| 129 | 5.83 | 0.2607 | 0.7424 | 1.4772 | 0.0005 | 0.214 |
| 130 | 5.88 | 0.0991 | 0.2883 | 0.5752 | 0.0007 | 0.551 |
| 131 | 5.90 | 0.3010 | 0.8450 | 1.6792 | 0.0005 | 0.188 |
| 132 | 6.05 | 0.1737 | 0.4953 | 0.9859 | 0.0000 | 0.321 |
| 133 | 6.34 | 0.3768 | 1.0333 | 2.0483 | 0.0032 | 0.154 |
| 134 | 6.37 | 0.1672 | 0.4710 | 0.9361 | 0.0000 | 0.338 |
| 135 | 6.41 | 0.2393 | 0.6639 | 1.3174 | 0.0001 | 0.240 |
| 136 | 6.55 | 0.1859 | 0.5027 | 0.9945 | 0.0002 | 0.317 |
| 137 | 6.61 | 0.2075 | 0.5649 | 1.1185 | 0.0003 | 0.282 |
| 138 | 6.74 | 0.1111 | 0.3206 | 0.6389 | 0.0002 | 0.496 |
| 139 | 7.03 | 0.0761 | 0.2223 | 0.4434 | 0.0001 | 0.716 |
| 140 | 7.12 | 0.0999 | 0.2909 | 0.5802 | 0.0007 | 0.546 |
| 141 | 7.57 | 0.0458 | 0.1408 | 0.2829 | 0.0017 | 1.12 |
| 142 | 7.67 | 0.0598 | 0.1590 | 0.3139 | 0.0002 | 1.000 |
| 143 | 7.90 | 0.0993 | 0.2656 | 0.5245 | 0.0000 | 0.599 |
| 144 | 8.05 | 0.0710 | 0.1893 | 0.3736 | 0.0145 | 0.781 |
| 145 | 8.21 | 0.1187 | 0.3152 | 0.6218 | 0.0030 | 0.500 |
| 146 | 8.52 | 0.0138 | 0.0394 | 0.0783 | 0.0091 | 3.28 |
| 147 | 8.78 | 0.0346 | 0.0914 | 0.1802 | 0.0049 | 1.65 |
| 148 | 8.80 | 0.0119 | 0.0313 | 0.0618 | 0.0000 | 5.08 |
| 149 | 8.95 | 0.0170 | 0.0452 | 0.0892 | 0.0000 | 3.52 |
| 150 | 8.97 | 0.0157 | 0.0412 | 0.0811 | 0.0043 | 3.50 |

Over the whole mesh at 300 K, with the branches numbered by frequency and the means weighted by heat capacity:

| Branch | Mean THz | Heat capacity (kJ/(m³ K)) | Mean speed (km/s) | Mean width (THz) | Particle conductivity (mW/(m K)) |
| --- | --- | --- | --- | --- | --- |
| 1 | 0.29 | 7.4 | 0.490 | 0.1771 | 2.9 |
| 2 | 0.36 | 7.4 | 0.537 | 0.1512 | 3.6 |
| 3 | 0.41 | 7.4 | 0.500 | 0.1294 | 1.5 |
| 4 | 0.45 | 7.5 | 0.468 | 0.1302 | 1.0 |
| 5 | 0.50 | 7.5 | 0.437 | 0.1285 | 1.2 |
| 6 | 0.54 | 7.5 | 0.281 | 0.1756 | 0.3 |
| 7 | 0.57 | 7.5 | 0.322 | 0.1888 | 0.3 |
| 8 | 0.60 | 7.5 | 0.276 | 0.1951 | 0.2 |
| 9 | 0.63 | 7.5 | 0.264 | 0.2075 | 0.2 |
| 10 | 0.65 | 7.5 | 0.271 | 0.2097 | 0.2 |
| 11 | 0.68 | 7.5 | 0.233 | 0.1939 | 0.2 |
| 12 | 0.70 | 7.5 | 0.284 | 0.2037 | 0.2 |
| 13 | 0.73 | 7.5 | 0.243 | 0.2045 | 0.2 |
| 14 | 0.75 | 7.5 | 0.223 | 0.1991 | 0.1 |
| 15 | 0.78 | 7.5 | 0.234 | 0.2002 | 0.2 |
| 16 | 0.81 | 7.5 | 0.202 | 0.1826 | 0.1 |
| 17 | 0.84 | 7.5 | 0.144 | 0.1820 | 0.1 |
| 18 | 0.85 | 7.5 | 0.122 | 0.1968 | 0.0 |
| 19 | 0.87 | 7.5 | 0.144 | 0.1795 | 0.1 |
| 20 | 0.89 | 7.5 | 0.126 | 0.2012 | 0.0 |
| 21 | 0.91 | 7.5 | 0.162 | 0.2223 | 0.1 |
| 22 | 0.92 | 7.5 | 0.135 | 0.2358 | 0.0 |
| 23 | 0.94 | 7.5 | 0.149 | 0.2917 | 0.0 |
| 24 | 0.96 | 7.5 | 0.165 | 0.3291 | 0.1 |
| 25 | 0.99 | 7.5 | 0.137 | 0.3162 | 0.0 |
| 26 | 1.00 | 7.5 | 0.141 | 0.2989 | 0.0 |
| 27 | 1.02 | 7.5 | 0.148 | 0.2311 | 0.0 |
| 28 | 1.04 | 7.5 | 0.148 | 0.2490 | 0.0 |
| 29 | 1.07 | 7.5 | 0.155 | 0.3429 | 0.0 |
| 30 | 1.10 | 7.5 | 0.183 | 0.4529 | 0.0 |
| 31 | 1.13 | 7.5 | 0.171 | 0.3710 | 0.0 |
| 32 | 1.15 | 7.5 | 0.174 | 0.3454 | 0.0 |
| 33 | 1.18 | 7.5 | 0.173 | 0.3244 | 0.0 |
| 34 | 1.20 | 7.5 | 0.136 | 0.3488 | 0.0 |
| 35 | 1.22 | 7.5 | 0.147 | 0.3441 | 0.0 |
| 36 | 1.25 | 7.5 | 0.168 | 0.3504 | 0.0 |
| 37 | 1.27 | 7.5 | 0.139 | 0.3054 | 0.0 |
| 38 | 1.29 | 7.5 | 0.147 | 0.3067 | 0.0 |
| 39 | 1.31 | 7.5 | 0.174 | 0.3055 | 0.1 |
| 40 | 1.33 | 7.5 | 0.166 | 0.3471 | 0.0 |
| 41 | 1.36 | 7.5 | 0.172 | 0.3680 | 0.0 |
| 42 | 1.38 | 7.5 | 0.172 | 0.3775 | 0.0 |
| 43 | 1.40 | 7.5 | 0.164 | 0.3872 | 0.0 |
| 44 | 1.42 | 7.5 | 0.126 | 0.3481 | 0.0 |
| 45 | 1.45 | 7.5 | 0.144 | 0.3059 | 0.0 |
| 46 | 1.47 | 7.5 | 0.138 | 0.2755 | 0.0 |
| 47 | 1.49 | 7.5 | 0.142 | 0.2569 | 0.0 |
| 48 | 1.50 | 7.5 | 0.143 | 0.2564 | 0.0 |
| 49 | 1.52 | 7.5 | 0.142 | 0.2858 | 0.0 |
| 50 | 1.54 | 7.5 | 0.151 | 0.2584 | 0.0 |
| 51 | 1.55 | 7.5 | 0.129 | 0.2479 | 0.0 |
| 52 | 1.57 | 7.5 | 0.111 | 0.2602 | 0.0 |
| 53 | 1.58 | 7.5 | 0.107 | 0.2658 | 0.0 |
| 54 | 1.60 | 7.5 | 0.120 | 0.2600 | 0.0 |
| 55 | 1.61 | 7.5 | 0.114 | 0.2686 | 0.0 |
| 56 | 1.63 | 7.5 | 0.096 | 0.2687 | 0.0 |
| 57 | 1.64 | 7.5 | 0.114 | 0.2856 | 0.0 |
| 58 | 1.65 | 7.5 | 0.088 | 0.2686 | 0.0 |
| 59 | 1.66 | 7.5 | 0.093 | 0.3106 | 0.0 |
| 60 | 1.67 | 7.5 | 0.085 | 0.3384 | 0.0 |
| 61 | 1.69 | 7.5 | 0.098 | 0.2787 | 0.0 |
| 62 | 1.70 | 7.5 | 0.091 | 0.3007 | 0.0 |
| 63 | 1.72 | 7.5 | 0.091 | 0.2895 | 0.0 |
| 64 | 1.73 | 7.5 | 0.094 | 0.2863 | 0.0 |
| 65 | 1.74 | 7.5 | 0.096 | 0.3035 | 0.0 |
| 66 | 1.76 | 7.5 | 0.096 | 0.2921 | 0.0 |
| 67 | 1.77 | 7.5 | 0.083 | 0.2643 | 0.0 |
| 68 | 1.79 | 7.5 | 0.089 | 0.2444 | 0.0 |
| 69 | 1.80 | 7.5 | 0.093 | 0.2378 | 0.0 |
| 70 | 1.82 | 7.5 | 0.088 | 0.2733 | 0.0 |
| 71 | 1.83 | 7.5 | 0.105 | 0.2806 | 0.0 |
| 72 | 1.85 | 7.5 | 0.101 | 0.2749 | 0.0 |
| 73 | 1.86 | 7.5 | 0.115 | 0.2589 | 0.0 |
| 74 | 1.88 | 7.5 | 0.114 | 0.2515 | 0.0 |
| 75 | 1.90 | 7.4 | 0.111 | 0.2305 | 0.0 |
| 76 | 1.92 | 7.4 | 0.118 | 0.3190 | 0.0 |
| 77 | 1.93 | 7.4 | 0.093 | 0.3429 | 0.0 |
| 78 | 1.94 | 7.4 | 0.113 | 0.3197 | 0.0 |
| 79 | 1.96 | 7.4 | 0.101 | 0.3033 | 0.0 |
| 80 | 1.98 | 7.4 | 0.127 | 0.3038 | 0.0 |
| 81 | 1.99 | 7.4 | 0.107 | 0.3327 | 0.0 |
| 82 | 2.00 | 7.4 | 0.128 | 0.2903 | 0.0 |
| 83 | 2.02 | 7.4 | 0.105 | 0.3196 | 0.0 |
| 84 | 2.04 | 7.4 | 0.105 | 0.2615 | 0.0 |
| 85 | 2.05 | 7.4 | 0.106 | 0.2743 | 0.0 |
| 86 | 2.07 | 7.4 | 0.121 | 0.2626 | 0.0 |
| 87 | 2.08 | 7.4 | 0.123 | 0.2976 | 0.0 |
| 88 | 2.10 | 7.4 | 0.109 | 0.2615 | 0.0 |
| 89 | 2.11 | 7.4 | 0.111 | 0.2668 | 0.0 |
| 90 | 2.12 | 7.4 | 0.122 | 0.2677 | 0.0 |
| 91 | 2.14 | 7.4 | 0.120 | 0.2528 | 0.0 |
| 92 | 2.15 | 7.4 | 0.109 | 0.2391 | 0.0 |
| 93 | 2.17 | 7.4 | 0.119 | 0.2661 | 0.0 |
| 94 | 2.19 | 7.4 | 0.128 | 0.2376 | 0.0 |
| 95 | 2.21 | 7.4 | 0.120 | 0.2489 | 0.0 |
| 96 | 2.22 | 7.4 | 0.114 | 0.2656 | 0.0 |
| 97 | 2.24 | 7.4 | 0.119 | 0.2756 | 0.0 |
| 98 | 2.25 | 7.4 | 0.109 | 0.2944 | 0.0 |
| 99 | 2.26 | 7.4 | 0.109 | 0.3047 | 0.0 |
| 100 | 2.28 | 7.4 | 0.107 | 0.4336 | 0.0 |
| 101 | 2.30 | 7.4 | 0.112 | 0.4530 | 0.0 |
| 102 | 2.31 | 7.4 | 0.108 | 0.3501 | 0.0 |
| 103 | 2.33 | 7.4 | 0.087 | 0.3184 | 0.0 |
| 104 | 2.34 | 7.4 | 0.083 | 0.3347 | 0.0 |
| 105 | 2.35 | 7.4 | 0.096 | 0.3152 | 0.0 |
| 106 | 2.38 | 7.4 | 0.087 | 0.2901 | 0.0 |
| 107 | 2.41 | 7.4 | 0.074 | 0.2760 | 0.0 |
| 108 | 2.43 | 7.4 | 0.070 | 0.2449 | 0.0 |
| 109 | 2.74 | 7.4 | 0.070 | 0.5430 | 0.0 |
| 110 | 2.84 | 7.4 | 0.066 | 0.4702 | 0.0 |
| 111 | 2.89 | 7.4 | 0.033 | 0.2597 | 0.0 |
| 112 | 2.91 | 7.4 | 0.034 | 0.2555 | 0.0 |
| 113 | 3.00 | 7.4 | 0.036 | 0.2279 | 0.0 |
| 114 | 3.04 | 7.4 | 0.066 | 0.1894 | 0.0 |
| 115 | 3.17 | 7.3 | 0.058 | 0.4893 | 0.0 |
| 116 | 3.31 | 7.3 | 0.107 | 0.4861 | 0.0 |
| 117 | 3.39 | 7.3 | 0.138 | 0.2399 | 0.0 |
| 118 | 3.44 | 7.3 | 0.126 | 0.2174 | 0.0 |
| 119 | 3.56 | 7.3 | 0.095 | 0.1358 | 0.0 |
| 120 | 3.76 | 7.3 | 0.018 | 0.0875 | 0.0 |
| 121 | 4.16 | 7.2 | 0.009 | 1.3270 | 0.0 |
| 122 | 4.22 | 7.2 | 0.011 | 0.9262 | 0.0 |
| 123 | 4.67 | 7.2 | 0.026 | 0.7644 | 0.0 |
| 124 | 4.78 | 7.2 | 0.030 | 1.3652 | 0.0 |
| 125 | 4.87 | 7.1 | 0.027 | 0.5807 | 0.0 |
| 126 | 4.92 | 7.1 | 0.024 | 0.7479 | 0.0 |
| 127 | 5.66 | 7.0 | 0.029 | 0.2396 | 0.0 |
| 128 | 5.77 | 7.0 | 0.043 | 0.5238 | 0.0 |
| 129 | 5.83 | 7.0 | 0.045 | 0.5537 | 0.0 |
| 130 | 5.89 | 7.0 | 0.065 | 0.3567 | 0.0 |
| 131 | 5.91 | 7.0 | 0.066 | 0.6535 | 0.0 |
| 132 | 6.04 | 6.9 | 0.021 | 0.3893 | 0.0 |
| 133 | 6.34 | 6.9 | 0.007 | 1.0438 | 0.0 |
| 134 | 6.41 | 6.9 | 0.102 | 0.6376 | 0.0 |
| 135 | 6.43 | 6.9 | 0.056 | 0.7428 | 0.0 |
| 136 | 6.56 | 6.9 | 0.077 | 0.5838 | 0.0 |
| 137 | 6.64 | 6.8 | 0.118 | 0.5426 | 0.0 |
| 138 | 6.76 | 6.8 | 0.061 | 0.2866 | 0.0 |
| 139 | 7.07 | 6.8 | 0.099 | 0.2466 | 0.0 |
| 140 | 7.14 | 6.7 | 0.081 | 0.2590 | 0.0 |
| 141 | 7.56 | 6.7 | 0.019 | 0.1708 | 0.0 |
| 142 | 7.71 | 6.6 | 0.117 | 0.1718 | 0.0 |
| 143 | 7.90 | 6.6 | 0.019 | 0.2949 | 0.0 |
| 144 | 8.05 | 6.5 | 0.013 | 0.1768 | 0.0 |
| 145 | 8.22 | 6.5 | 0.057 | 0.2594 | 0.0 |
| 146 | 8.53 | 6.4 | 0.019 | 0.0515 | 0.0 |
| 147 | 8.77 | 6.4 | 0.027 | 0.1111 | 0.0 |
| 148 | 8.80 | 6.4 | 0.014 | 0.0415 | 0.0 |
| 149 | 8.96 | 6.3 | 0.034 | 0.0430 | 0.0 |
| 150 | 8.98 | 6.3 | 0.048 | 0.0523 | 0.0 |

The heat capacity comes to 1.10 MJ/(m³ K), and the last column to 0.0155 W/(m K). The mean mode moves at 0.13 km/s and has a width of 0.32 THz, against a mean spacing between branches of 8.99/150 = 0.060 THz. Weighted by the particle conductivity, the median speed is 0.75 km/s, the median lifetime 1.9 ps and the median mean free path 1.5 nm.

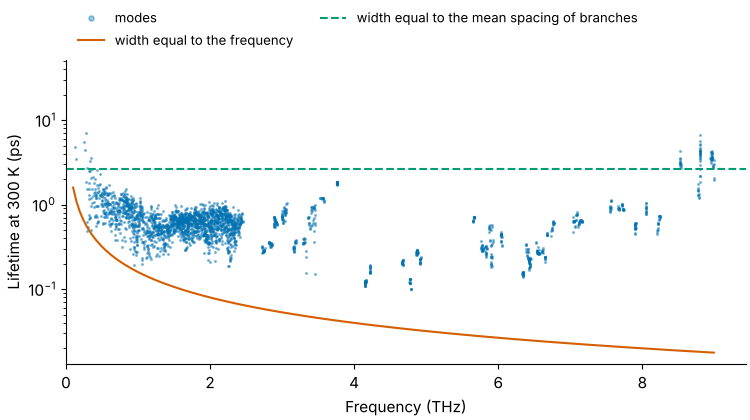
The lifetimes at 300 K of 2,500 modes of S8, picked at random from the mesh's distinct wave vectors. Modes below the dashed line overlap their neighbours, as do some above it where branches crowd. Below the solid line a mode would hardly oscillate, and 1 of those drawn lies there.

#### The conductivity

Conductivities are in W/(m K). x, y and z are the Cartesian axes in which the conventional cell's unit vectors are a = (1.000, 0.000, −0.005), b = (−0.002, 1.000, −0.001), c = (−0.006, −0.255, 0.967).

| T (K) | xx | yy | zz | yz | xz | xy | Mean as particles | Mean between branches | Mean in total | Width ÷ frequency, capped at 100%, mean by heat capacity |
| --- | --- | --- | --- | --- | --- | --- | --- | --- | --- | --- |
| 50 | 0.198 | 0.173 | 0.164 | 0.003 | 0.004 | 0.003 | 0.095 | 0.083 | 0.178 | 3.3% |
| 100 | 0.155 | 0.143 | 0.156 | 0.003 | 0.003 | 0.000 | 0.047 | 0.105 | 0.151 | 6.2% |
| 150 | 0.142 | 0.133 | 0.156 | 0.003 | 0.003 | −0.001 | 0.031 | 0.113 | 0.144 | 9.1% |
| 200 | 0.136 | 0.129 | 0.158 | 0.002 | 0.003 | −0.002 | 0.023 | 0.118 | 0.141 | 11.9% |
| 300 | 0.131 | 0.126 | 0.159 | 0.001 | 0.003 | −0.002 | 0.015 | 0.123 | 0.139 | 17.6% |
| 400 | 0.131 | 0.126 | 0.158 | 0.001 | 0.002 | −0.003 | 0.012 | 0.127 | 0.138 | 23.3% |
| 500 | 0.131 | 0.128 | 0.156 | 0.001 | 0.002 | −0.004 | 0.009 | 0.129 | 0.138 | 28.9% |
| 600 | 0.133 | 0.130 | 0.153 | 0.000 | 0.002 | −0.004 | 0.008 | 0.131 | 0.139 | 34.4% |
| 750 | 0.136 | 0.133 | 0.149 | 0.000 | 0.001 | −0.005 | 0.006 | 0.133 | 0.139 | 42.2% |
| 900 | 0.138 | 0.136 | 0.145 | 0.000 | 0.001 | −0.005 | 0.005 | 0.134 | 0.140 | 49.4% |

At 300 K the principal values are 0.125, 0.132 and 0.159, and the terms between branches give 89% of the mean. From 300 to 600 K the mean goes as T to the power 0.00, where particles with a classical heat capacity would give −1. The value at 50 K hangs on few modes, and is the least sure.

With the heat capacity C, the mean conductivity gives the diffusivity κ/C, which sets how fast a change of temperature spreads, and the effusivity √(κC), which sets how much heat a surface takes up.

| T (K) | κ (W/(m K)) | C (MJ/(m³ K)) | Diffusivity (mm²/s) | Effusivity (W √s/(m² K)) |
| --- | --- | --- | --- | --- |
| 100 | 0.151 | 0.951 | 0.159 | 380 |
| 300 | 0.139 | 1.10 | 0.126 | 390 |
| 600 | 0.139 | 1.12 | 0.124 | 390 |

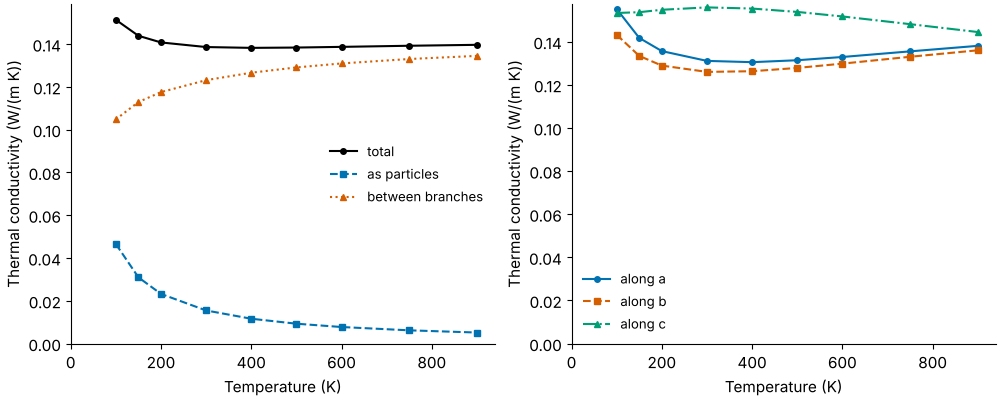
The lattice's thermal conductivity of S8, from the first run (on a mesh, with Lorentzian lines), as the mean over directions with its two parts (left), and in total along the conventional cell's axes (right).

#### Which phonons carry it

| Frequency (THz) | Particle conductivity at 300 K (mW/(m K)) |
| --- | --- |
| 0.00 to 0.45 | 9.0 |
| 0.45 to 0.90 | 3.7 |
| 0.90 to 1.35 | 0.9 |
| 1.35 to 1.80 | 0.7 |
| 1.80 to 2.25 | 0.7 |
| 2.25 to 2.70 | 0.2 |
| 2.70 to 3.15 | 0.0 |
| 3.15 to 3.60 | 0.1 |
| 3.60 to 4.05 | 0.0 |
| 4.05 to 4.50 | 0.0 |
| 4.50 to 4.95 | 0.0 |
| 4.95 to 5.40 | 0.0 |
| 5.40 to 5.85 | 0.0 |
| 5.85 to 6.29 | 0.0 |
| 6.29 to 6.74 | 0.0 |
| 6.74 to 7.19 | 0.0 |
| 7.19 to 7.64 | 0.0 |
| 7.64 to 8.09 | 0.0 |
| 8.09 to 8.54 | 0.0 |
| 8.54 to 8.99 | 0.0 |

| Mean free path up to (nm) | Share of the particle conductivity |
| --- | --- |
| 0.030 | 0.4% |
| 0.060 | 2.7% |
| 0.12 | 11.1% |
| 0.24 | 22.0% |
| 0.48 | 31.8% |
| 0.96 | 42.7% |
| 1.9 | 56.0% |
| 3.9 | 71.9% |
| 7.7 | 88.4% |

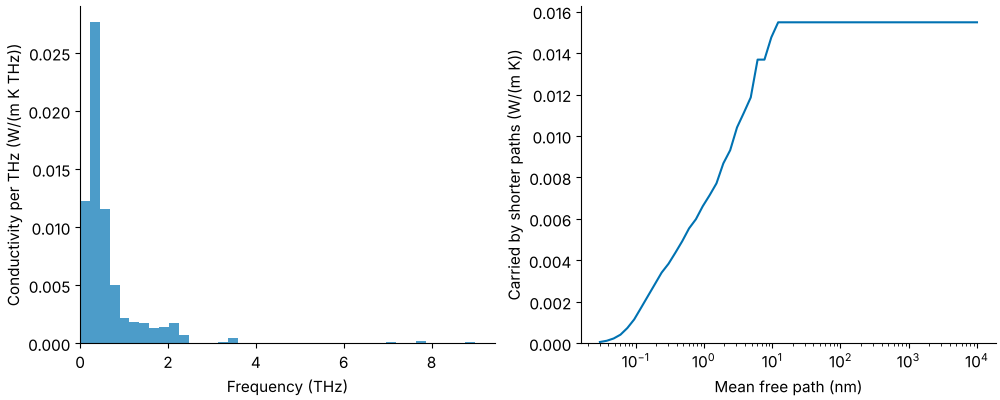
Which phonons of S8 carry the particle part of the conductivity at 300 K, by frequency (left) and accumulated over mean free path (right). Half of it comes from under 0.4 THz, and half from paths shorter than 1.5 nm.

Walls a distance L apart add a rate of about v/L to each mode. This is the mean conductivity with them, taking the terms between branches as unchanged, beside that of an isotopically pure crystal.

| T (K) | Large crystal | L = 10 nm | L = 30 nm | L = 100 nm | L = 1,000 nm | No isotopes |
| --- | --- | --- | --- | --- | --- | --- |
| 100 | 0.151 | 0.135 | 0.143 | 0.148 | 0.151 | 0.151 |
| 300 | 0.139 | 0.136 | 0.137 | 0.138 | 0.139 | 0.139 |
| 600 | 0.139 | 0.138 | 0.138 | 0.139 | 0.139 | 0.139 |

#### Convergence

At 300 K, as means over directions in W/(m K):

| Run | Wave vectors | Range of the constants (Å) | As particles | Between branches | Total |
| --- | --- | --- | --- | --- | --- |
| Main | 84 | 6.66 | 0.015 | 0.123 | 0.139 |
| Coarser mesh | 30 | 6.66 | 0.013 | 0.122 | 0.135 |
| Coarser mesh and shorter range | 30 | 5.46 | 0.030 | 0.120 | 0.150 |

The runs' differences give an error bar on the mean at 300 K. Where the finer mesh gives more, what a mesh misses is taken to go as its spacing.

| Source | Arithmetic | Change (W/(m K)) |
| --- | --- | --- |
| Mesh, carried on to an endless one | (0.139 − 0.135)/(∛(84/30) − 1) | 0.010 |
| Range of the constants | 0.150 − 0.135 | 0.015 |

The root of the sum of their squares is 0.018 W/(m K).

A finite mesh misses the longest sound waves, and relaxation times treat collisions that keep the crystal momentum as if they resisted the flow. Both tend to make the value too low, and leaving out four-phonon scattering and defects makes it too high.

### The polymorph's values

At 300 K the mean is 0.139 ± 0.018 W/(m K). That bar is the mean's alone, and covers the mesh and the range of the third-order constants, but those constants weren't tested against DFT for S8. It doesn't cover the harmonic supercell's size, four-phonon scattering, the shift of frequencies with temperature or defects, which may matter more.

At 300 K S8 conducts 0.131, 0.126 and 0.156 W/(m K) along its conventional axes a, b and c. Half of its particle part comes from mean free paths under 1.5 nm, and grains of 30 nm would bring the mean down to 0.137 W/(m K).

In S8 the modes' widths at 300 K average 18% of their frequencies, counting none as over 100%, and modes wider than their frequency hold 0.1% of the heat capacity. The theory takes the widths to be small, so the value is far rougher than its bar. This is the lattice's part alone. If it is a metal, as in the DFT that relaxed it, the electrons carry heat too and scatter the phonons, and both are left out. In S8 48% of the rms force at 600 K isn't harmonic, so its values at that temperature and above are rough. For V in S8 40% of the rms force isn't harmonic at 300 K, so that element's motion is rough from there. No separate long-range electric term is added to the phonons, so the splitting of longitudinal from transverse optical modes is missing at Γ and rough near it. The values are for a perfect crystal, and assume that the phase survives at each temperature.

The terms between branches here have Lorentzian lines, which overstate the pairs of modes that lie far apart in frequency. A rough test took the modes as damped oscillators instead, with 16 wave vectors, a small supercell and the widths found before. At 300 K it lowers the mean conductivity of S8 by 14%, or 18% in the worst direction. So the values with Lorentzians are probably too high by about that much, which their bars don't cover.

Further known sources of error: the Lorentzian lines, which overstate the terms between branches.

## Powder patterns and thermal motion of polymorph S8

DFT here is VASP in r²SCAN+rVV10.

The potential here is PET-MAD (pet-mad-s v1.6.0), an open one that learned r²SCAN and covers these elements. It has no spin–orbit coupling, and no bar covers that. Po is given a mass of 208.98, and the heat and damage of radioactive decay are left out.

A powder pattern is how a laboratory would recognise the phase. The lines' places follow from the cell by Bragg's law, λ = 2d sin θ, and their strengths from the structure factor F = Σ f·exp(−2π² g·U·g)·exp(2πi g·r), summed over the atoms. Here g is the reciprocal vector of length 1/d, r an atom's place, U its tensor of mean square displacements, and f its scattering strength. For X-rays f starts at the atomic number and falls with sin θ/λ, and for neutrons it's a fixed length, which doesn't grow with the atomic number. Both come from standard tables for neutral, natural atoms. The wavelength is set to λ = 1.5406 Å (copper Kα₁) throughout.

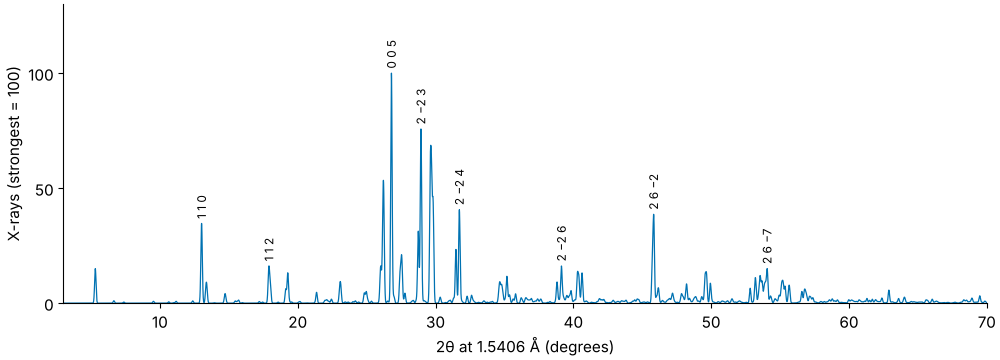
The calculated powder pattern of S8, for X-rays. Lines are given a full width of 0.12°, and some strong peaks are labelled, in the conventional cell of S8, by the reflection that adds the most at their top.

### Polymorph S8

DFT's static cell, in P1, has a = 7.912, b = 13.726 and c = 17.196 Å, with α = 104.9°, β = 90.1° and γ = 90.1°. No thermal expansion could be calculated for it, so that cell is used, and a warm sample's lines would shift.

#### Thermal motion

An atom of mass m has U = Σ E·e·e*/(m·ω²), averaged over the mesh's wave vectors and summed over the branches, where E is a mode's energy with its zero-point part and e the atom's part of its eigenvector. These come from PET-MAD's harmonic phonons, on a mesh of 10×6×4. A finite mesh misses a little of the longest waves' motion. At 300 K the distinct sites have the following, in Å², with B = 8π²U for the mean.

| Element and Wyckoff letter | x | y | z | Least U | Middle | Greatest | Mean U | B |
| --- | --- | --- | --- | --- | --- | --- | --- | --- |
| V a | 0.0085 | 0.4270 | 0.3266 | 0.0181 | 0.0285 | 0.0309 | 0.0258 | 2.04 |
| V a | 0.9979 | 0.3660 | 0.1428 | 0.0174 | 0.0204 | 0.0232 | 0.0203 | 1.61 |
| V a | 0.5196 | 0.0969 | 0.8400 | 0.0197 | 0.0219 | 0.0266 | 0.0227 | 1.79 |
| V a | 0.5035 | 0.0414 | 0.6761 | 0.0199 | 0.0251 | 0.0255 | 0.0235 | 1.86 |
| V a | 0.4857 | 0.9715 | 0.4883 | 0.0200 | 0.0552 | 0.0783 | 0.0512 | 4.04 |
| V a | 0.5201 | 0.9271 | 0.3308 | 0.0183 | 0.0284 | 0.0354 | 0.0274 | 2.16 |
| V a | 0.5128 | 0.8822 | 0.1495 | 0.0180 | 0.0197 | 0.0233 | 0.0203 | 1.60 |
| V a | 0.9910 | 0.5881 | 0.8441 | 0.0186 | 0.0195 | 0.0232 | 0.0205 | 1.62 |
| V a | 0.9995 | 0.5432 | 0.6735 | 0.0198 | 0.0249 | 0.0269 | 0.0238 | 1.88 |
| V a | 0.0039 | 0.4855 | 0.4856 | 0.0215 | 0.0493 | 0.0603 | 0.0437 | 3.45 |
| Rb a | 0.5002 | 0.7442 | 0.7883 | 0.0340 | 0.0433 | 0.0516 | 0.0430 | 3.39 |
| Rb a | 0.4989 | 0.6210 | 0.4034 | 0.0296 | 0.0317 | 0.0342 | 0.0318 | 2.51 |
| Rb a | 0.9377 | 0.0002 | 0.0042 | 0.0496 | 0.0611 | 0.0928 | 0.0678 | 5.36 |
| Rb a | 0.0109 | 0.8477 | 0.6001 | 0.0308 | 0.0320 | 0.0375 | 0.0334 | 2.64 |
| Rb a | 0.9910 | 0.7298 | 0.2138 | 0.0305 | 0.0428 | 0.0480 | 0.0404 | 3.19 |
| Rb a | 0.0021 | 0.2427 | 0.7817 | 0.0332 | 0.0354 | 0.0404 | 0.0363 | 2.87 |
| Rb a | 0.0011 | 0.1253 | 0.4092 | 0.0282 | 0.0348 | 0.0373 | 0.0335 | 2.64 |
| Rb a | 0.4169 | 0.5201 | 0.0063 | 0.0485 | 0.0530 | 0.0720 | 0.0578 | 4.57 |
| Rb a | 0.4966 | 0.3510 | 0.5955 | 0.0268 | 0.0385 | 0.0426 | 0.0360 | 2.84 |
| Rb a | 0.4935 | 0.2250 | 0.2165 | 0.0302 | 0.0416 | 0.0445 | 0.0388 | 3.06 |
| Po a | 0.7651 | 0.8663 | 0.4118 | 0.0218 | 0.0282 | 0.0358 | 0.0286 | 2.26 |
| Po a | 0.0022 | 0.6268 | 0.4018 | 0.0221 | 0.0279 | 0.0341 | 0.0280 | 2.21 |
| Po a | 0.7465 | 0.3692 | 0.4038 | 0.0209 | 0.0295 | 0.0336 | 0.0280 | 2.21 |
| Po a | 0.6493 | 0.7745 | 0.9992 | 0.0202 | 0.0408 | 0.0507 | 0.0372 | 2.94 |
| Po a | 0.8158 | 0.3539 | 0.9997 | 0.0268 | 0.0345 | 0.0653 | 0.0422 | 3.33 |
| Po a | 0.5634 | 0.1694 | 0.9994 | 0.0198 | 0.0427 | 0.0813 | 0.0479 | 3.78 |
| Po a | 0.7455 | 0.0956 | 0.5906 | 0.0201 | 0.0292 | 0.0298 | 0.0264 | 2.08 |
| Po a | 0.4986 | 0.8475 | 0.5966 | 0.0203 | 0.0282 | 0.0292 | 0.0259 | 2.05 |
| Po a | 0.7543 | 0.6012 | 0.5914 | 0.0208 | 0.0262 | 0.0303 | 0.0258 | 2.03 |
| Po a | 0.5046 | 0.2497 | 0.7827 | 0.0209 | 0.0293 | 0.0347 | 0.0283 | 2.23 |
| Po a | 0.7765 | 0.9902 | 0.7838 | 0.0188 | 0.0278 | 0.0338 | 0.0268 | 2.12 |
| Po a | 0.2539 | 0.9922 | 0.7935 | 0.0200 | 0.0277 | 0.0333 | 0.0270 | 2.13 |
| Po a | 0.7636 | 0.9837 | 0.2204 | 0.0185 | 0.0268 | 0.0314 | 0.0255 | 2.02 |
| Po a | 0.5007 | 0.7298 | 0.2119 | 0.0182 | 0.0228 | 0.0300 | 0.0237 | 1.87 |
| Po a | 0.7489 | 0.4747 | 0.2173 | 0.0210 | 0.0273 | 0.0347 | 0.0277 | 2.18 |
| Po a | 0.2638 | 0.3695 | 0.4063 | 0.0220 | 0.0281 | 0.0334 | 0.0278 | 2.20 |
| Po a | 0.5011 | 0.1231 | 0.4119 | 0.0216 | 0.0293 | 0.0415 | 0.0308 | 2.43 |
| Po a | 0.2404 | 0.8637 | 0.3976 | 0.0230 | 0.0298 | 0.0371 | 0.0300 | 2.37 |
| Po a | 0.1599 | 0.2660 | 0.9956 | 0.0199 | 0.0356 | 0.0440 | 0.0332 | 2.62 |
| Po a | 0.4039 | 0.9454 | 0.0194 | 0.0246 | 0.0488 | 0.0573 | 0.0436 | 3.44 |
| Po a | 0.9568 | 0.6155 | 0.9994 | 0.0199 | 0.0371 | 0.0553 | 0.0374 | 2.96 |
| Po a | 0.2535 | 0.6007 | 0.5947 | 0.0199 | 0.0256 | 0.0289 | 0.0248 | 1.96 |
| Po a | 0.9985 | 0.3517 | 0.5912 | 0.0203 | 0.0276 | 0.0311 | 0.0264 | 2.08 |
| Po a | 0.2496 | 0.0955 | 0.5949 | 0.0204 | 0.0237 | 0.0305 | 0.0249 | 1.96 |
| Po a | 0.0015 | 0.7467 | 0.7927 | 0.0191 | 0.0290 | 0.0346 | 0.0276 | 2.18 |
| Po a | 0.2544 | 0.4872 | 0.7873 | 0.0196 | 0.0291 | 0.0313 | 0.0266 | 2.10 |
| Po a | 0.7350 | 0.4885 | 0.7767 | 0.0175 | 0.0269 | 0.0333 | 0.0259 | 2.05 |
| Po a | 0.2507 | 0.4747 | 0.2095 | 0.0181 | 0.0239 | 0.0334 | 0.0251 | 1.98 |
| Po a | 0.0008 | 0.2223 | 0.2126 | 0.0194 | 0.0268 | 0.0324 | 0.0262 | 2.07 |
| Po a | 0.2584 | 0.9817 | 0.2245 | 0.0204 | 0.0288 | 0.0364 | 0.0285 | 2.25 |

| T (K) | Mean U of V | Mean U of Rb | Mean U of Po |
| --- | --- | --- | --- |
| 0 | 0.0028 | 0.0039 | 0.0019 |
| 100 | 0.0099 | 0.0144 | 0.0100 |
| 200 | 0.0188 | 0.0281 | 0.0198 |
| 300 | 0.0279 | 0.0419 | 0.0296 |
| 400 | 0.0371 | 0.0558 | 0.0394 |
| 600 | 0.0555 | 0.0835 | 0.0591 |
| 900 | 0.0831 | 0.1252 | 0.0886 |

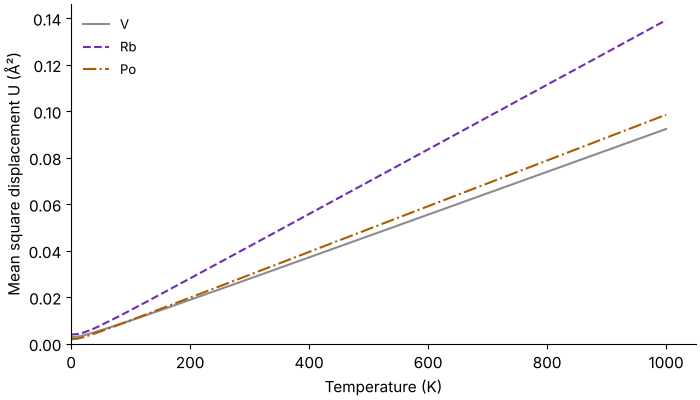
The harmonic mean square displacement along one direction in S8, averaged over directions and over each element's atoms. What remains at 0 K is zero-point motion.

#### The strongest X-ray line, worked through

For 0 0 5, d = 3.3240 Å, so 2θ = 26.80° and sin θ/λ = 0.1504 per Å. Each element's sum is over its atoms in the calculated cell of 50, and holds their phases and thermal factors.

| Element | f (electrons) | Sum, real part | Imaginary part |
| --- | --- | --- | --- |
| V | 18.64 | −4.073 | 0.579 |
| Rb | 31.65 | 8.826 | 0.548 |
| Po | 75.07 | 26.650 | 0.448 |

Adding f times each sum gives |F| = 2204.9 electrons. The line's strength is |F|² times the number of equivalent reflections, 2, times the Lorentz and polarisation factor (1 + cos²2θ)/(sin²θ·cos θ) = 34.4.

#### Lines

From 2θ = 3.1° to 70°, 161 distinct reflections reach 1% of the strongest for X-rays. These are the 150 strongest. Reflections that overlap are listed apart.

| h k l | d (Å) | 2θ (°) | Equivalents | X-ray F (electrons) | X-ray strength (strongest = 100) |
| --- | --- | --- | --- | --- | --- |
| 0 0 1 | 16.6200 | 5.31 | 2 | 164.5 | 15.0 |
| 1 −1 0 | 6.8033 | 13.00 | 2 | 334.8 | 10.3 |
| 0 2 −1 | 6.7894 | 13.03 | 2 | 320.0 | 9.3 |
| 1 1 0 | 6.7869 | 13.03 | 2 | 423.4 | 16.3 |
| 0 2 0 | 6.6329 | 13.34 | 2 | 240.5 | 5.0 |
| 1 −1 1 | 6.6045 | 13.40 | 2 | 215.4 | 4.0 |
| 1 1 −1 | 6.5976 | 13.41 | 2 | 151.5 | 2.0 |
| 1 1 1 | 6.0099 | 14.73 | 2 | 210.2 | 3.1 |
| −1 1 2 | 4.9577 | 17.88 | 2 | 371.4 | 6.6 |
| 1 1 2 | 4.9445 | 17.93 | 2 | 475.1 | 10.7 |
| 0 2 −3 | 4.9181 | 18.02 | 2 | 369.1 | 6.4 |
| 0 2 2 | 4.6362 | 19.13 | 2 | 378.5 | 6.0 |
| 1 1 −3 | 4.6017 | 19.27 | 2 | 424.9 | 7.4 |
| 1 −1 3 | 4.5986 | 19.29 | 2 | 363.1 | 5.4 |
| 0 0 4 | 4.1550 | 21.37 | 2 | 377.2 | 4.7 |
| 1 3 0 | 3.8555 | 23.05 | 2 | 426.2 | 5.1 |
| 1 3 −2 | 3.8425 | 23.13 | 2 | 413.9 | 4.8 |
| 1 3 1 | 3.5827 | 24.83 | 2 | 399.1 | 3.8 |
| 1 3 −3 | 3.5619 | 24.98 | 2 | 421.8 | 4.2 |
| 0 4 −1 | 3.4254 | 25.99 | 2 | 535.7 | 6.3 |
| 2 −2 1 | 3.4211 | 26.02 | 2 | 598.7 | 7.8 |
| 2 2 −1 | 3.4150 | 26.07 | 2 | 457.5 | 4.6 |
| 2 −2 0 | 3.4017 | 26.18 | 2 | 1012.2 | 22.2 |
| 0 4 −2 | 3.3947 | 26.23 | 2 | 966.3 | 20.1 |
| 2 2 0 | 3.3934 | 26.24 | 2 | 962.8 | 19.9 |
| 0 0 5 | 3.3240 | 26.80 | 2 | 2204.9 | 100.0 |
| 2 −2 2 | 3.3023 | 26.98 | 2 | 371.0 | 2.8 |
| −2 2 1 | 3.2506 | 27.42 | 2 | 733.6 | 10.5 |
| 2 2 1 | 3.2415 | 27.49 | 2 | 616.7 | 7.4 |
| 0 4 −3 | 3.2349 | 27.55 | 2 | 833.2 | 13.5 |
| 1 3 2 | 3.2312 | 27.58 | 2 | 346.0 | 2.3 |
| 1 3 −4 | 3.2084 | 27.78 | 2 | 437.4 | 3.6 |
| 1 4 −2 | 3.1174 | 28.61 | 2 | 250.0 | 1.1 |
| 0 4 1 | 3.1031 | 28.75 | 2 | 1326.8 | 31.2 |
| 2 −2 3 | 3.0831 | 28.94 | 2 | 1518.2 | 40.3 |
| 2 2 −3 | 3.0819 | 28.95 | 2 | 1430.3 | 35.7 |
| −2 2 2 | 3.0137 | 29.62 | 2 | 1765.2 | 51.8 |
| 2 2 2 | 3.0049 | 29.71 | 2 | 1699.8 | 47.7 |
| 0 4 −4 | 2.9935 | 29.82 | 2 | 1567.1 | 40.2 |
| 2 3 0 | 2.9443 | 30.33 | 2 | 365.2 | 2.1 |
| 1 3 3 | 2.8761 | 31.07 | 2 | 282.9 | 1.2 |
| 1 3 −5 | 2.8546 | 31.31 | 2 | 380.4 | 2.1 |
| 0 4 2 | 2.8395 | 31.48 | 2 | 1259.3 | 23.1 |
| 2 2 −4 | 2.8182 | 31.73 | 2 | 1170.6 | 19.7 |
| 2 −2 4 | 2.8178 | 31.73 | 2 | 1185.2 | 20.1 |
| 2 3 −3 | 2.8081 | 31.84 | 2 | 281.8 | 1.1 |
| 0 0 6 | 2.7700 | 32.29 | 2 | 468.4 | 3.0 |
| −2 2 3 | 2.7441 | 32.61 | 2 | 477.4 | 3.1 |
| 1 −5 2 | 2.5904 | 34.60 | 2 | 401.8 | 1.9 |
| 3 −1 0 | 2.5880 | 34.63 | 2 | 309.6 | 1.1 |
| 1 5 −2 | 2.5868 | 34.65 | 2 | 322.1 | 1.2 |
| 2 4 −1 | 2.5864 | 34.65 | 2 | 411.4 | 2.0 |
| 3 1 0 | 2.5853 | 34.67 | 2 | 330.3 | 1.3 |
| 1 −5 1 | 2.5839 | 34.69 | 2 | 467.1 | 2.6 |
| 2 −4 2 | 2.5788 | 34.76 | 2 | 443.7 | 2.3 |
| 3 −1 1 | 2.5762 | 34.80 | 2 | 465.6 | 2.5 |
| 3 1 −1 | 2.5749 | 34.81 | 2 | 409.3 | 2.0 |
| 0 4 3 | 2.5697 | 34.89 | 2 | 525.5 | 3.2 |
| −1 3 4 | 2.5590 | 35.04 | 2 | 329.8 | 1.3 |
| 2 2 −5 | 2.5500 | 35.16 | 2 | 665.3 | 5.1 |
| 2 −2 5 | 2.5488 | 35.18 | 2 | 665.2 | 5.1 |
| 2 0 −5 | 2.5472 | 35.20 | 2 | 348.1 | 1.4 |
| 1 −5 3 | 2.5358 | 35.37 | 2 | 330.4 | 1.2 |
| 1 −5 0 | 2.5176 | 35.63 | 2 | 376.3 | 1.6 |
| 2 −4 3 | 2.5062 | 35.80 | 2 | 336.5 | 1.2 |
| 3 1 −2 | 2.5057 | 35.81 | 2 | 372.8 | 1.5 |
| 3 −1 2 | 2.5055 | 35.81 | 2 | 333.0 | 1.2 |
| −2 2 4 | 2.4788 | 36.21 | 2 | 449.5 | 2.2 |
| −1 5 1 | 2.4042 | 37.37 | 2 | 341.0 | 1.2 |
| 0 4 4 | 2.3181 | 38.82 | 2 | 973.5 | 8.7 |
| −2 4 2 | 2.3100 | 38.96 | 2 | 370.8 | 1.3 |
| −3 1 3 | 2.3026 | 39.09 | 2 | 383.7 | 1.3 |
| 2 2 −6 | 2.3009 | 39.12 | 2 | 867.4 | 6.8 |
| 2 −2 6 | 2.2993 | 39.15 | 2 | 933.9 | 7.9 |
| 3 1 3 | 2.2976 | 39.18 | 2 | 368.2 | 1.2 |
| 1 −5 5 | 2.2928 | 39.26 | 2 | 449.1 | 1.8 |
| −1 3 5 | 2.2807 | 39.48 | 2 | 370.2 | 1.2 |
| 1 3 5 | 2.2772 | 39.54 | 2 | 528.5 | 2.5 |
| 2 0 6 | 2.2671 | 39.73 | 2 | 465.4 | 1.9 |
| 1 3 −7 | 2.2612 | 39.83 | 2 | 556.9 | 2.7 |
| 1 −3 7 | 2.2607 | 39.84 | 2 | 386.4 | 1.3 |
| −2 2 5 | 2.2365 | 40.29 | 2 | 1184.2 | 11.9 |
| 2 2 5 | 2.2310 | 40.40 | 2 | 1097.0 | 10.2 |
| 0 4 −7 | 2.2188 | 40.63 | 2 | 1216.9 | 12.3 |
| 1 1 7 | 2.1537 | 41.91 | 2 | 378.4 | 1.1 |
| 1 −5 6 | 2.1397 | 42.20 | 2 | 421.7 | 1.4 |
| 2 3 5 | 2.0367 | 44.45 | 2 | 402.2 | 1.1 |
| 1 3 −8 | 2.0292 | 44.62 | 2 | 426.1 | 1.2 |
| 2 −6 2 | 1.9823 | 45.73 | 2 | 1661.9 | 17.7 |
| 2 6 −2 | 1.9783 | 45.83 | 2 | 1780.2 | 20.2 |
| 4 0 0 | 1.9780 | 45.84 | 2 | 1567.4 | 15.6 |
| 2 −6 1 | 1.9705 | 46.02 | 2 | 642.4 | 2.6 |
| 2 6 −1 | 1.9661 | 46.13 | 2 | 533.5 | 1.8 |
| 4 0 −1 | 1.9645 | 46.17 | 2 | 607.1 | 2.3 |
| 4 0 1 | 1.9637 | 46.19 | 2 | 610.2 | 2.3 |
| 2 −6 0 | 1.9322 | 46.99 | 2 | 494.7 | 1.5 |
| 4 0 −2 | 1.9250 | 47.18 | 2 | 577.7 | 2.0 |
| 4 0 2 | 1.9234 | 47.22 | 2 | 495.3 | 1.5 |
| 0 4 6 | 1.8996 | 47.85 | 2 | 702.5 | 2.8 |
| 2 2 −8 | 1.8870 | 48.18 | 2 | 778.0 | 3.4 |
| 2 −2 8 | 1.8854 | 48.23 | 2 | 873.9 | 4.3 |
| 4 0 3 | 1.8617 | 48.88 | 2 | 458.8 | 1.2 |
| 0 0 9 | 1.8467 | 49.31 | 2 | 593.6 | 1.9 |
| −2 2 7 | 1.8380 | 49.56 | 2 | 1389.7 | 10.3 |
| 2 2 7 | 1.8343 | 49.66 | 2 | 1353.6 | 9.7 |
| 0 4 −9 | 1.8247 | 49.94 | 2 | 1232.1 | 7.9 |
| 0 4 7 | 1.7316 | 52.83 | 2 | 1178.6 | 6.4 |
| 2 2 −9 | 1.7209 | 53.18 | 2 | 1180.0 | 6.3 |
| 2 −2 9 | 1.7194 | 53.23 | 2 | 1146.0 | 5.9 |
| 0 8 −2 | 1.7127 | 53.46 | 2 | 735.6 | 2.4 |
| 4 −4 2 | 1.7105 | 53.53 | 2 | 873.4 | 3.4 |
| −2 6 3 | 1.7096 | 53.56 | 2 | 1211.2 | 6.5 |
| 4 4 −2 | 1.7075 | 53.63 | 2 | 725.6 | 2.3 |
| 2 6 3 | 1.7056 | 53.70 | 2 | 1326.9 | 7.8 |
| 4 0 −5 | 1.7012 | 53.85 | 2 | 1158.0 | 5.9 |
| 4 0 5 | 1.6984 | 53.94 | 2 | 1167.3 | 6.0 |
| 2 −6 7 | 1.6955 | 54.04 | 2 | 1249.1 | 6.8 |
| 2 6 −7 | 1.6944 | 54.08 | 2 | 1388.1 | 8.4 |
| 4 −4 3 | 1.6887 | 54.28 | 2 | 741.6 | 2.4 |
| 4 4 −3 | 1.6863 | 54.36 | 2 | 631.6 | 1.7 |
| −2 2 8 | 1.6786 | 54.63 | 2 | 573.2 | 1.4 |
| −4 4 1 | 1.6701 | 54.93 | 2 | 762.8 | 2.5 |
| 4 4 1 | 1.6657 | 55.09 | 2 | 932.4 | 3.6 |
| 0 8 −5 | 1.6642 | 55.14 | 2 | 1087.8 | 4.9 |
| 0 0 10 | 1.6620 | 55.22 | 2 | 1293.2 | 7.0 |
| 0 8 0 | 1.6582 | 55.36 | 2 | 1252.8 | 6.5 |
| 4 −4 4 | 1.6511 | 55.62 | 2 | 979.6 | 3.9 |
| 4 4 −4 | 1.6494 | 55.68 | 2 | 1154.5 | 5.4 |
| −4 4 2 | 1.6253 | 56.58 | 2 | 1113.3 | 4.9 |
| 4 4 2 | 1.6207 | 56.75 | 2 | 992.9 | 3.9 |
| −2 6 4 | 1.6192 | 56.81 | 2 | 809.8 | 2.6 |
| 0 8 −6 | 1.6174 | 56.88 | 2 | 819.3 | 2.6 |
| 2 6 4 | 1.6156 | 56.95 | 2 | 678.1 | 1.8 |
| 4 0 −6 | 1.6111 | 57.13 | 2 | 804.5 | 2.5 |
| 4 0 6 | 1.6083 | 57.23 | 2 | 732.2 | 2.1 |
| 2 −6 8 | 1.6049 | 57.37 | 2 | 587.1 | 1.3 |
| −4 4 3 | 1.5697 | 58.78 | 2 | 607.8 | 1.3 |
| 0 8 −7 | 1.5604 | 59.16 | 2 | 575.8 | 1.2 |
| 0 0 11 | 1.5109 | 61.30 | 2 | 784.8 | 2.0 |
| 4 4 4 | 1.5025 | 61.69 | 2 | 636.4 | 1.3 |
| 0 8 3 | 1.4872 | 62.39 | 2 | 802.1 | 2.0 |
| 4 −4 7 | 1.4765 | 62.89 | 2 | 989.6 | 3.0 |
| 4 4 −7 | 1.4764 | 62.90 | 2 | 864.7 | 2.3 |
| 0 4 9 | 1.4618 | 63.60 | 2 | 722.8 | 1.6 |
| 2 2 −11 | 1.4539 | 63.98 | 2 | 651.3 | 1.3 |
| 2 −2 11 | 1.4527 | 64.05 | 2 | 677.3 | 1.4 |
| −2 2 10 | 1.4221 | 65.59 | 2 | 663.0 | 1.2 |
| 0 4 −12 | 1.4135 | 66.04 | 2 | 735.2 | 1.5 |
| 0 8 −10 | 1.3615 | 68.91 | 2 | 660.1 | 1.1 |
| 0 8 5 | 1.3517 | 69.48 | 2 | 1048.0 | 2.8 |

### Limits

As a test, six supercells were drawn from the harmonic phonons' own distribution of displacements, with zero-point motion. This is the rms force that the harmonic constants miss in them, as a share of the whole, at the first of 100, 300 and 600 K where it passes 40%. A large share need not shift an element's mean frequency much.

| T (K) | All atoms of S8 | V | Rb | Po |
| --- | --- | --- | --- | --- |
| 300 | 38% | 40% | 40% | 37% |
| 600 | 48% | 48% | 59% | 45% |

Texture, absorption, anomalous scattering and diffuse scattering are left out. No thermal expansion could be calculated for S8, so its cell is the static one, and a warm sample's lines would shift. In S8 48% of the rms force at 600 K isn't harmonic, so its values at that temperature and above are rough. For V in S8 40% of the rms force isn't harmonic at 300 K, so that element's motion is rough from there. No separate long-range electric term is added to the phonons, so the splitting of longitudinal from transverse optical modes is missing at Γ and rough near it. No neutron scattering length is tabulated for Po in pymatgen, so there is no neutron pattern.

DFT did not finish relaxing S8, so its peaks' angles, and their shifts in PET-MAD's cell, are for a cell that isn't at DFT's minimum.

## Local structure and the atoms' vibrations of polymorph S8

The potential here is PET-MAD (pet-mad-s v1.6.0), an open one that learned r²SCAN and covers these elements. It has no spin–orbit coupling, and no bar covers that. Po is given a mass of 208.98, and the heat and damage of radioactive decay are left out.

Total scattering and X-ray absorption fine structure see distances between atoms, blurred by vibration. Neighbours tend to move together, so the blur is less than their separate motions would give. For two atoms joined by the unit vector d, the mean square relative displacement is σ² = d·U₁·d + d·U₂·d − 2⟨(d·u₁)(d·u₂)⟩, where U is an atom's own mean square displacement and the last term is summed over all the phonons with their phases.

### Polymorph S8

The phonons are PET-MAD's, from a supercell of 200 atoms and a mesh of 10×6×4 wave vectors. Distances are those of its static structure, with no thermal expansion.

#### Near contacts

Each row is a set of contacts that symmetry makes equal, in the first shell of its two elements. Two elements are listed if their shortest distance is within 1.25 times the larger of their nearest-neighbour distances. A shell ends at the widest gap in their distances that begins within 1.35 times the shortest. σ² is in Å². The last column is the share of the two atoms' separate motion at 300 K that their moving together removes.

| Pair | Length (Å) | In the primitive cell | σ² at 20 K | σ² at 100 K | σ² at 200 K | σ² at 300 K | σ² at 450 K | σ² at 600 K | Correlation |
| --- | --- | --- | --- | --- | --- | --- | --- | --- | --- |
| V–V | 2.662 | 1 | 0.0045 | 0.0079 | 0.0137 | 0.0200 | 0.0295 | 0.0391 | 53% |
| V–V | 2.670 | 1 | 0.0044 | 0.0072 | 0.0122 | 0.0177 | 0.0261 | 0.0347 | 57% |
| V–V | 2.835 | 1 | 0.0048 | 0.0084 | 0.0147 | 0.0214 | 0.0317 | 0.0420 | 48% |
| V–V | 2.950 | 1 | 0.0039 | 0.0059 | 0.0099 | 0.0142 | 0.0208 | 0.0276 | 64% |
| V–V | 3.069 | 1 | 0.0034 | 0.0047 | 0.0074 | 0.0104 | 0.0152 | 0.0201 | 72% |
| V–V | 3.075 | 1 | 0.0035 | 0.0049 | 0.0077 | 0.0110 | 0.0160 | 0.0212 | 70% |
| V–V | 3.076 | 1 | 0.0042 | 0.0060 | 0.0098 | 0.0141 | 0.0207 | 0.0275 | 66% |
| V–V | 3.088 | 1 | 0.0044 | 0.0064 | 0.0108 | 0.0155 | 0.0229 | 0.0303 | 62% |
| Rb–V | 4.568 | 1 | 0.0060 | 0.0153 | 0.0289 | 0.0429 | 0.0639 | 0.0851 | 28% |
| Rb–V | 4.579 | 1 | 0.0061 | 0.0156 | 0.0296 | 0.0439 | 0.0655 | 0.0872 | 26% |
| Rb–V | 4.582 | 1 | 0.0070 | 0.0194 | 0.0372 | 0.0553 | 0.0826 | 0.1100 | 23% |
| Rb–V | 4.589 | 1 | 0.0066 | 0.0171 | 0.0325 | 0.0482 | 0.0719 | 0.0957 | 30% |
| Rb–V | 4.603 | 1 | 0.0067 | 0.0180 | 0.0343 | 0.0510 | 0.0761 | 0.1013 | 22% |
| Rb–V | 4.673 | 1 | 0.0062 | 0.0155 | 0.0294 | 0.0436 | 0.0650 | 0.0866 | 31% |
| Rb–V | 4.673 | 1 | 0.0061 | 0.0155 | 0.0294 | 0.0436 | 0.0650 | 0.0865 | 31% |
| Rb–V | 4.698 | 1 | 0.0061 | 0.0142 | 0.0266 | 0.0394 | 0.0587 | 0.0782 | 34% |
| Rb–V | 4.698 | 1 | 0.0059 | 0.0131 | 0.0245 | 0.0363 | 0.0540 | 0.0719 | 39% |
| Rb–V | 4.704 | 1 | 0.0066 | 0.0163 | 0.0308 | 0.0457 | 0.0681 | 0.0907 | 29% |
| Rb–V | 4.708 | 1 | 0.0069 | 0.0172 | 0.0327 | 0.0486 | 0.0725 | 0.0965 | 36% |
| Rb–V | 4.715 | 1 | 0.0059 | 0.0132 | 0.0246 | 0.0364 | 0.0542 | 0.0721 | 37% |
| Rb–V | 4.717 | 1 | 0.0072 | 0.0188 | 0.0358 | 0.0532 | 0.0795 | 0.1058 | 34% |
| Rb–V | 4.721 | 1 | 0.0062 | 0.0145 | 0.0273 | 0.0404 | 0.0602 | 0.0801 | 31% |
| Rb–V | 4.729 | 1 | 0.0066 | 0.0180 | 0.0343 | 0.0510 | 0.0762 | 0.1014 | 29% |
| Rb–V | 4.740 | 1 | 0.0066 | 0.0165 | 0.0312 | 0.0463 | 0.0690 | 0.0919 | 28% |
| Rb–V | 4.740 | 1 | 0.0072 | 0.0207 | 0.0398 | 0.0593 | 0.0886 | 0.1179 | 25% |
| Rb–V | 4.750 | 1 | 0.0061 | 0.0155 | 0.0293 | 0.0434 | 0.0648 | 0.0862 | 25% |
| Rb–V | 4.750 | 1 | 0.0063 | 0.0150 | 0.0282 | 0.0418 | 0.0624 | 0.0830 | 36% |
| Rb–V | 4.760 | 1 | 0.0073 | 0.0210 | 0.0404 | 0.0601 | 0.0897 | 0.1195 | 25% |
| Rb–V | 4.761 | 1 | 0.0086 | 0.0253 | 0.0489 | 0.0728 | 0.1088 | 0.1449 | 26% |
| Rb–V | 4.772 | 1 | 0.0065 | 0.0159 | 0.0300 | 0.0445 | 0.0663 | 0.0883 | 27% |
| Rb–V | 4.780 | 1 | 0.0084 | 0.0240 | 0.0461 | 0.0687 | 0.1027 | 0.1367 | 21% |
| Rb–V | 4.791 | 1 | 0.0062 | 0.0162 | 0.0308 | 0.0457 | 0.0682 | 0.0908 | 24% |
| Rb–V | 4.791 | 1 | 0.0069 | 0.0176 | 0.0334 | 0.0496 | 0.0741 | 0.0986 | 26% |
| Rb–V | 4.806 | 1 | 0.0086 | 0.0244 | 0.0471 | 0.0701 | 0.1049 | 0.1396 | 19% |
| Rb–V | 4.808 | 1 | 0.0066 | 0.0164 | 0.0310 | 0.0460 | 0.0687 | 0.0914 | 25% |
| Rb–V | 4.820 | 1 | 0.0098 | 0.0303 | 0.0588 | 0.0877 | 0.1311 | 0.1747 | 15% |
| Rb–V | 4.824 | 1 | 0.0069 | 0.0195 | 0.0373 | 0.0555 | 0.0829 | 0.1103 | 16% |
| Rb–V | 4.839 | 1 | 0.0071 | 0.0183 | 0.0348 | 0.0517 | 0.0771 | 0.1027 | 20% |
| Rb–V | 4.851 | 1 | 0.0068 | 0.0185 | 0.0353 | 0.0525 | 0.0784 | 0.1043 | 19% |
| Rb–V | 4.861 | 1 | 0.0066 | 0.0178 | 0.0339 | 0.0503 | 0.0751 | 0.1000 | 20% |
| Rb–V | 4.865 | 1 | 0.0076 | 0.0205 | 0.0392 | 0.0583 | 0.0871 | 0.1159 | 21% |
| Rb–V | 4.882 | 1 | 0.0096 | 0.0295 | 0.0572 | 0.0852 | 0.1275 | 0.1698 | 8% |
| Rb–V | 4.884 | 1 | 0.0075 | 0.0204 | 0.0391 | 0.0582 | 0.0869 | 0.1157 | 16% |
| Rb–V | 4.905 | 1 | 0.0111 | 0.0367 | 0.0717 | 0.1070 | 0.1601 | 0.2133 | 1% |
| Rb–V | 4.911 | 1 | 0.0071 | 0.0183 | 0.0349 | 0.0518 | 0.0773 | 0.1029 | 23% |
| Rb–V | 4.927 | 1 | 0.0068 | 0.0168 | 0.0319 | 0.0473 | 0.0706 | 0.0940 | 21% |
| Rb–V | 4.929 | 1 | 0.0097 | 0.0303 | 0.0589 | 0.0879 | 0.1314 | 0.1751 | 0% |
| Rb–V | 4.937 | 1 | 0.0071 | 0.0197 | 0.0377 | 0.0560 | 0.0837 | 0.1115 | 22% |
| Rb–V | 4.946 | 1 | 0.0085 | 0.0267 | 0.0517 | 0.0771 | 0.1152 | 0.1535 | 15% |
| Rb–V | 4.947 | 1 | 0.0114 | 0.0382 | 0.0746 | 0.1113 | 0.1667 | 0.2221 | −5% |
| Rb–V | 4.957 | 1 | 0.0068 | 0.0172 | 0.0327 | 0.0485 | 0.0724 | 0.0964 | 23% |
| Rb–V | 4.967 | 1 | 0.0068 | 0.0171 | 0.0324 | 0.0481 | 0.0719 | 0.0956 | 24% |
| Rb–V | 4.980 | 1 | 0.0068 | 0.0171 | 0.0324 | 0.0482 | 0.0719 | 0.0957 | 23% |
| Rb–V | 4.992 | 1 | 0.0077 | 0.0211 | 0.0404 | 0.0601 | 0.0899 | 0.1196 | 19% |
| Rb–V | 4.993 | 1 | 0.0071 | 0.0186 | 0.0354 | 0.0526 | 0.0785 | 0.1045 | 24% |
| Rb–V | 5.002 | 1 | 0.0073 | 0.0195 | 0.0373 | 0.0554 | 0.0827 | 0.1101 | 19% |
| Rb–V | 5.023 | 1 | 0.0075 | 0.0202 | 0.0386 | 0.0573 | 0.0856 | 0.1140 | 19% |
| Rb–V | 5.047 | 1 | 0.0092 | 0.0297 | 0.0578 | 0.0861 | 0.1289 | 0.1717 | 16% |
| Rb–V | 5.056 | 1 | 0.0093 | 0.0281 | 0.0545 | 0.0812 | 0.1214 | 0.1618 | 2% |
| Rb–V | 5.075 | 1 | 0.0076 | 0.0210 | 0.0403 | 0.0599 | 0.0896 | 0.1193 | 12% |
| Rb–V | 5.078 | 1 | 0.0079 | 0.0221 | 0.0424 | 0.0631 | 0.0944 | 0.1257 | 15% |
| Rb–V | 5.091 | 1 | 0.0090 | 0.0273 | 0.0529 | 0.0788 | 0.1178 | 0.1569 | 3% |
| V–Po | 2.531 | 1 | 0.0015 | 0.0016 | 0.0021 | 0.0027 | 0.0038 | 0.0050 | 93% |
| V–Po | 2.533 | 1 | 0.0015 | 0.0016 | 0.0021 | 0.0028 | 0.0039 | 0.0051 | 94% |
| V–Po | 2.535 | 1 | 0.0015 | 0.0016 | 0.0021 | 0.0028 | 0.0040 | 0.0051 | 94% |
| V–Po | 2.536 | 1 | 0.0015 | 0.0016 | 0.0021 | 0.0027 | 0.0039 | 0.0050 | 94% |
| V–Po | 2.547 | 1 | 0.0015 | 0.0016 | 0.0022 | 0.0029 | 0.0040 | 0.0052 | 93% |
| V–Po | 2.549 | 1 | 0.0015 | 0.0016 | 0.0021 | 0.0028 | 0.0040 | 0.0052 | 94% |
| V–Po | 2.558 | 1 | 0.0016 | 0.0017 | 0.0023 | 0.0031 | 0.0044 | 0.0058 | 92% |
| V–Po | 2.559 | 1 | 0.0016 | 0.0018 | 0.0024 | 0.0032 | 0.0045 | 0.0059 | 92% |
| V–Po | 2.582 | 1 | 0.0017 | 0.0019 | 0.0026 | 0.0035 | 0.0050 | 0.0065 | 91% |
| V–Po | 2.595 | 1 | 0.0017 | 0.0019 | 0.0027 | 0.0036 | 0.0051 | 0.0067 | 91% |
| V–Po | 2.595 | 1 | 0.0017 | 0.0020 | 0.0029 | 0.0039 | 0.0056 | 0.0073 | 90% |
| V–Po | 2.605 | 1 | 0.0018 | 0.0021 | 0.0029 | 0.0040 | 0.0058 | 0.0076 | 91% |
| V–Po | 2.612 | 1 | 0.0019 | 0.0021 | 0.0030 | 0.0041 | 0.0059 | 0.0077 | 91% |
| V–Po | 2.630 | 1 | 0.0021 | 0.0025 | 0.0037 | 0.0052 | 0.0076 | 0.0100 | 88% |
| V–Po | 2.637 | 1 | 0.0022 | 0.0027 | 0.0041 | 0.0057 | 0.0083 | 0.0110 | 88% |
| V–Po | 2.641 | 1 | 0.0022 | 0.0026 | 0.0039 | 0.0055 | 0.0080 | 0.0105 | 87% |
| V–Po | 2.648 | 1 | 0.0021 | 0.0027 | 0.0043 | 0.0060 | 0.0087 | 0.0115 | 88% |
| V–Po | 2.649 | 1 | 0.0023 | 0.0028 | 0.0044 | 0.0062 | 0.0091 | 0.0119 | 86% |
| V–Po | 2.649 | 1 | 0.0022 | 0.0028 | 0.0042 | 0.0060 | 0.0087 | 0.0114 | 87% |
| V–Po | 2.662 | 1 | 0.0023 | 0.0030 | 0.0047 | 0.0067 | 0.0098 | 0.0130 | 85% |
| V–Po | 2.666 | 1 | 0.0022 | 0.0028 | 0.0043 | 0.0061 | 0.0089 | 0.0117 | 88% |
| V–Po | 2.674 | 1 | 0.0022 | 0.0028 | 0.0043 | 0.0061 | 0.0088 | 0.0117 | 87% |
| V–Po | 2.684 | 1 | 0.0021 | 0.0027 | 0.0042 | 0.0060 | 0.0087 | 0.0114 | 85% |
| V–Po | 2.692 | 1 | 0.0023 | 0.0029 | 0.0046 | 0.0065 | 0.0094 | 0.0125 | 86% |
| V–Po | 2.699 | 1 | 0.0026 | 0.0042 | 0.0071 | 0.0102 | 0.0150 | 0.0199 | 87% |
| V–Po | 2.699 | 1 | 0.0025 | 0.0035 | 0.0058 | 0.0083 | 0.0121 | 0.0160 | 88% |
| V–Po | 2.706 | 1 | 0.0024 | 0.0033 | 0.0054 | 0.0077 | 0.0113 | 0.0149 | 86% |
| V–Po | 2.708 | 1 | 0.0023 | 0.0030 | 0.0047 | 0.0067 | 0.0098 | 0.0129 | 87% |
| V–Po | 2.736 | 1 | 0.0028 | 0.0044 | 0.0074 | 0.0107 | 0.0158 | 0.0209 | 89% |
| V–Po | 2.753 | 1 | 0.0028 | 0.0043 | 0.0073 | 0.0105 | 0.0155 | 0.0205 | 86% |
| V–Po | 2.765 | 1 | 0.0030 | 0.0048 | 0.0083 | 0.0121 | 0.0179 | 0.0237 | 85% |
| V–Po | 2.787 | 1 | 0.0032 | 0.0056 | 0.0098 | 0.0143 | 0.0212 | 0.0282 | 82% |
| V–Po | 2.787 | 1 | 0.0024 | 0.0038 | 0.0064 | 0.0092 | 0.0136 | 0.0180 | 79% |
| V–Po | 2.857 | 1 | 0.0038 | 0.0073 | 0.0133 | 0.0196 | 0.0291 | 0.0387 | 73% |
| V–Po | 2.859 | 1 | 0.0026 | 0.0046 | 0.0079 | 0.0114 | 0.0169 | 0.0224 | 74% |
| V–Po | 2.860 | 1 | 0.0026 | 0.0045 | 0.0077 | 0.0111 | 0.0164 | 0.0217 | 73% |
| V–Po | 2.865 | 1 | 0.0027 | 0.0049 | 0.0086 | 0.0125 | 0.0184 | 0.0244 | 72% |
| V–Po | 2.874 | 1 | 0.0034 | 0.0060 | 0.0107 | 0.0156 | 0.0232 | 0.0308 | 76% |
| V–Po | 2.876 | 1 | 0.0036 | 0.0068 | 0.0123 | 0.0180 | 0.0267 | 0.0355 | 75% |
| V–Po | 2.879 | 1 | 0.0035 | 0.0068 | 0.0124 | 0.0181 | 0.0269 | 0.0358 | 77% |
| V–Po | 2.908 | 1 | 0.0032 | 0.0058 | 0.0103 | 0.0151 | 0.0223 | 0.0296 | 80% |
| V–Po | 2.921 | 1 | 0.0031 | 0.0052 | 0.0091 | 0.0132 | 0.0195 | 0.0259 | 80% |
| V–Po | 2.959 | 1 | 0.0027 | 0.0041 | 0.0070 | 0.0101 | 0.0149 | 0.0198 | 81% |
| V–Po | 2.961 | 1 | 0.0028 | 0.0045 | 0.0076 | 0.0111 | 0.0163 | 0.0216 | 78% |
| V–Po | 2.985 | 1 | 0.0030 | 0.0051 | 0.0090 | 0.0130 | 0.0193 | 0.0256 | 70% |
| V–Po | 2.994 | 1 | 0.0031 | 0.0052 | 0.0091 | 0.0133 | 0.0196 | 0.0261 | 71% |
| V–Po | 2.996 | 1 | 0.0033 | 0.0058 | 0.0103 | 0.0150 | 0.0222 | 0.0295 | 71% |
| V–Po | 2.997 | 1 | 0.0031 | 0.0053 | 0.0093 | 0.0136 | 0.0201 | 0.0267 | 70% |
| V–Po | 3.010 | 1 | 0.0033 | 0.0058 | 0.0104 | 0.0152 | 0.0225 | 0.0298 | 69% |
| V–Po | 3.022 | 1 | 0.0034 | 0.0062 | 0.0112 | 0.0164 | 0.0243 | 0.0322 | 65% |
| V–Po | 3.049 | 1 | 0.0034 | 0.0060 | 0.0107 | 0.0157 | 0.0232 | 0.0308 | 65% |
| V–Po | 3.063 | 1 | 0.0037 | 0.0073 | 0.0132 | 0.0194 | 0.0289 | 0.0384 | 57% |
| V–Po | 3.073 | 1 | 0.0035 | 0.0067 | 0.0120 | 0.0176 | 0.0262 | 0.0348 | 62% |
| V–Po | 3.091 | 1 | 0.0038 | 0.0081 | 0.0148 | 0.0218 | 0.0324 | 0.0431 | 54% |
| Rb–Po | 3.680 | 1 | 0.0038 | 0.0081 | 0.0151 | 0.0224 | 0.0335 | 0.0446 | 58% |
| Rb–Po | 3.685 | 1 | 0.0039 | 0.0085 | 0.0160 | 0.0238 | 0.0355 | 0.0472 | 55% |
| Rb–Po | 3.770 | 1 | 0.0043 | 0.0103 | 0.0196 | 0.0291 | 0.0435 | 0.0579 | 44% |
| Rb–Po | 3.804 | 1 | 0.0050 | 0.0130 | 0.0250 | 0.0372 | 0.0556 | 0.0740 | 63% |
| Rb–Po | 3.806 | 1 | 0.0045 | 0.0107 | 0.0205 | 0.0304 | 0.0455 | 0.0606 | 54% |
| Rb–Po | 3.815 | 1 | 0.0045 | 0.0109 | 0.0209 | 0.0311 | 0.0464 | 0.0618 | 40% |
| Rb–Po | 3.820 | 1 | 0.0047 | 0.0117 | 0.0224 | 0.0333 | 0.0498 | 0.0663 | 43% |
| Rb–Po | 3.823 | 1 | 0.0044 | 0.0110 | 0.0211 | 0.0313 | 0.0468 | 0.0623 | 42% |
| Rb–Po | 3.825 | 1 | 0.0045 | 0.0111 | 0.0212 | 0.0315 | 0.0471 | 0.0627 | 40% |
| Rb–Po | 3.831 | 1 | 0.0053 | 0.0142 | 0.0274 | 0.0408 | 0.0610 | 0.0812 | 65% |
| Rb–Po | 3.839 | 1 | 0.0048 | 0.0125 | 0.0241 | 0.0358 | 0.0536 | 0.0713 | 66% |
| Rb–Po | 3.865 | 1 | 0.0048 | 0.0122 | 0.0234 | 0.0349 | 0.0521 | 0.0694 | 36% |
| Rb–Po | 3.867 | 1 | 0.0050 | 0.0134 | 0.0259 | 0.0386 | 0.0577 | 0.0769 | 41% |
| Rb–Po | 3.868 | 1 | 0.0047 | 0.0122 | 0.0235 | 0.0349 | 0.0522 | 0.0695 | 38% |
| Rb–Po | 3.871 | 1 | 0.0057 | 0.0161 | 0.0312 | 0.0465 | 0.0696 | 0.0927 | 53% |
| Rb–Po | 3.874 | 1 | 0.0047 | 0.0116 | 0.0223 | 0.0331 | 0.0495 | 0.0659 | 45% |
| Rb–Po | 3.878 | 1 | 0.0050 | 0.0135 | 0.0260 | 0.0388 | 0.0580 | 0.0773 | 43% |
| Rb–Po | 3.881 | 1 | 0.0050 | 0.0128 | 0.0247 | 0.0367 | 0.0549 | 0.0731 | 44% |
| Rb–Po | 3.882 | 1 | 0.0050 | 0.0130 | 0.0250 | 0.0373 | 0.0557 | 0.0742 | 37% |
| Rb–Po | 3.887 | 1 | 0.0049 | 0.0128 | 0.0246 | 0.0366 | 0.0547 | 0.0728 | 40% |
| Rb–Po | 3.887 | 1 | 0.0046 | 0.0117 | 0.0223 | 0.0332 | 0.0496 | 0.0661 | 35% |
| Rb–Po | 3.889 | 1 | 0.0053 | 0.0141 | 0.0272 | 0.0406 | 0.0607 | 0.0808 | 44% |
| Rb–Po | 3.891 | 1 | 0.0054 | 0.0146 | 0.0281 | 0.0419 | 0.0627 | 0.0835 | 44% |
| Rb–Po | 3.898 | 1 | 0.0053 | 0.0147 | 0.0284 | 0.0423 | 0.0632 | 0.0842 | 42% |
| Rb–Po | 3.899 | 1 | 0.0050 | 0.0130 | 0.0250 | 0.0372 | 0.0556 | 0.0741 | 42% |
| Rb–Po | 3.900 | 1 | 0.0050 | 0.0128 | 0.0247 | 0.0367 | 0.0549 | 0.0731 | 43% |
| Rb–Po | 3.901 | 1 | 0.0048 | 0.0124 | 0.0239 | 0.0355 | 0.0531 | 0.0707 | 35% |
| Rb–Po | 3.912 | 1 | 0.0052 | 0.0146 | 0.0282 | 0.0420 | 0.0628 | 0.0836 | 37% |
| Rb–Po | 3.913 | 1 | 0.0049 | 0.0128 | 0.0246 | 0.0367 | 0.0548 | 0.0730 | 31% |
| Rb–Po | 3.913 | 1 | 0.0050 | 0.0128 | 0.0247 | 0.0368 | 0.0550 | 0.0733 | 40% |
| Rb–Po | 3.913 | 1 | 0.0049 | 0.0131 | 0.0252 | 0.0376 | 0.0562 | 0.0748 | 35% |
| Rb–Po | 3.914 | 1 | 0.0056 | 0.0153 | 0.0297 | 0.0443 | 0.0662 | 0.0882 | 43% |
| Rb–Po | 3.920 | 1 | 0.0053 | 0.0145 | 0.0280 | 0.0417 | 0.0623 | 0.0830 | 40% |
| Rb–Po | 3.922 | 1 | 0.0050 | 0.0130 | 0.0250 | 0.0372 | 0.0557 | 0.0742 | 35% |
| Rb–Po | 3.926 | 1 | 0.0059 | 0.0166 | 0.0322 | 0.0481 | 0.0719 | 0.0958 | 40% |
| Rb–Po | 3.927 | 1 | 0.0051 | 0.0134 | 0.0258 | 0.0384 | 0.0574 | 0.0764 | 38% |
| Rb–Po | 3.928 | 1 | 0.0053 | 0.0143 | 0.0276 | 0.0412 | 0.0616 | 0.0820 | 42% |
| Rb–Po | 3.929 | 1 | 0.0060 | 0.0175 | 0.0340 | 0.0507 | 0.0759 | 0.1011 | 50% |
| Rb–Po | 3.929 | 1 | 0.0054 | 0.0146 | 0.0282 | 0.0420 | 0.0628 | 0.0837 | 41% |
| Rb–Po | 3.930 | 1 | 0.0056 | 0.0159 | 0.0309 | 0.0460 | 0.0689 | 0.0917 | 52% |
| Rb–Po | 3.932 | 1 | 0.0057 | 0.0167 | 0.0325 | 0.0484 | 0.0725 | 0.0965 | 36% |
| Rb–Po | 3.933 | 1 | 0.0057 | 0.0162 | 0.0314 | 0.0468 | 0.0700 | 0.0933 | 35% |
| Rb–Po | 3.934 | 1 | 0.0048 | 0.0124 | 0.0238 | 0.0355 | 0.0531 | 0.0707 | 32% |
| Rb–Po | 3.935 | 1 | 0.0051 | 0.0136 | 0.0262 | 0.0390 | 0.0583 | 0.0776 | 33% |
| Rb–Po | 3.937 | 1 | 0.0048 | 0.0123 | 0.0236 | 0.0351 | 0.0525 | 0.0700 | 39% |
| Rb–Po | 3.937 | 1 | 0.0051 | 0.0135 | 0.0261 | 0.0388 | 0.0580 | 0.0773 | 32% |
| Rb–Po | 3.940 | 1 | 0.0054 | 0.0149 | 0.0289 | 0.0430 | 0.0644 | 0.0857 | 37% |
| Rb–Po | 3.941 | 1 | 0.0053 | 0.0143 | 0.0277 | 0.0412 | 0.0616 | 0.0821 | 39% |
| Rb–Po | 3.941 | 1 | 0.0051 | 0.0139 | 0.0268 | 0.0399 | 0.0596 | 0.0794 | 35% |
| Rb–Po | 3.942 | 1 | 0.0049 | 0.0126 | 0.0242 | 0.0360 | 0.0539 | 0.0718 | 41% |
| Rb–Po | 3.950 | 1 | 0.0050 | 0.0133 | 0.0256 | 0.0381 | 0.0570 | 0.0759 | 29% |
| Rb–Po | 3.952 | 1 | 0.0049 | 0.0124 | 0.0239 | 0.0355 | 0.0531 | 0.0707 | 39% |
| Rb–Po | 3.952 | 1 | 0.0056 | 0.0159 | 0.0308 | 0.0459 | 0.0687 | 0.0915 | 37% |
| Rb–Po | 3.954 | 1 | 0.0051 | 0.0132 | 0.0255 | 0.0380 | 0.0567 | 0.0756 | 40% |
| Rb–Po | 3.956 | 1 | 0.0049 | 0.0128 | 0.0246 | 0.0366 | 0.0547 | 0.0729 | 31% |
| Rb–Po | 3.962 | 1 | 0.0055 | 0.0157 | 0.0305 | 0.0454 | 0.0679 | 0.0905 | 28% |
| Rb–Po | 3.966 | 1 | 0.0052 | 0.0140 | 0.0269 | 0.0401 | 0.0600 | 0.0799 | 37% |
| Rb–Po | 3.969 | 1 | 0.0060 | 0.0171 | 0.0333 | 0.0496 | 0.0742 | 0.0989 | 35% |
| Rb–Po | 3.970 | 1 | 0.0058 | 0.0163 | 0.0317 | 0.0472 | 0.0706 | 0.0941 | 33% |
| Rb–Po | 3.970 | 1 | 0.0058 | 0.0162 | 0.0315 | 0.0470 | 0.0703 | 0.0936 | 38% |
| Rb–Po | 3.974 | 1 | 0.0054 | 0.0145 | 0.0281 | 0.0419 | 0.0626 | 0.0834 | 35% |
| Rb–Po | 3.975 | 1 | 0.0058 | 0.0162 | 0.0314 | 0.0468 | 0.0700 | 0.0932 | 39% |
| Rb–Po | 3.976 | 1 | 0.0054 | 0.0149 | 0.0288 | 0.0429 | 0.0641 | 0.0854 | 30% |
| Rb–Po | 3.977 | 1 | 0.0059 | 0.0170 | 0.0331 | 0.0494 | 0.0739 | 0.0985 | 33% |
| Rb–Po | 3.979 | 1 | 0.0055 | 0.0150 | 0.0291 | 0.0434 | 0.0649 | 0.0864 | 34% |
| Rb–Po | 3.980 | 1 | 0.0057 | 0.0159 | 0.0308 | 0.0459 | 0.0686 | 0.0914 | 38% |
| Rb–Po | 3.980 | 1 | 0.0058 | 0.0165 | 0.0320 | 0.0477 | 0.0714 | 0.0951 | 35% |
| Rb–Po | 3.982 | 1 | 0.0053 | 0.0147 | 0.0284 | 0.0423 | 0.0633 | 0.0843 | 28% |
| Rb–Po | 3.987 | 1 | 0.0053 | 0.0144 | 0.0279 | 0.0415 | 0.0621 | 0.0827 | 34% |
| Rb–Po | 3.987 | 1 | 0.0058 | 0.0165 | 0.0319 | 0.0476 | 0.0713 | 0.0949 | 38% |
| Rb–Po | 3.989 | 1 | 0.0059 | 0.0170 | 0.0331 | 0.0494 | 0.0739 | 0.0984 | 31% |
| Rb–Po | 3.990 | 1 | 0.0055 | 0.0156 | 0.0303 | 0.0451 | 0.0675 | 0.0899 | 28% |
| Rb–Po | 3.991 | 1 | 0.0060 | 0.0173 | 0.0335 | 0.0500 | 0.0749 | 0.0997 | 35% |
| Rb–Po | 3.998 | 1 | 0.0055 | 0.0153 | 0.0296 | 0.0441 | 0.0660 | 0.0879 | 29% |
| Rb–Po | 3.999 | 1 | 0.0062 | 0.0186 | 0.0362 | 0.0540 | 0.0808 | 0.1076 | 25% |
| Rb–Po | 4.000 | 1 | 0.0056 | 0.0155 | 0.0299 | 0.0446 | 0.0668 | 0.0889 | 31% |
| Rb–Po | 4.001 | 1 | 0.0053 | 0.0142 | 0.0275 | 0.0410 | 0.0613 | 0.0816 | 33% |
| Rb–Po | 4.001 | 1 | 0.0056 | 0.0155 | 0.0301 | 0.0449 | 0.0671 | 0.0894 | 33% |
| Rb–Po | 4.001 | 1 | 0.0054 | 0.0145 | 0.0280 | 0.0418 | 0.0625 | 0.0832 | 36% |
| Rb–Po | 4.001 | 1 | 0.0072 | 0.0227 | 0.0445 | 0.0665 | 0.0995 | 0.1326 | 23% |
| Rb–Po | 4.004 | 1 | 0.0057 | 0.0162 | 0.0313 | 0.0467 | 0.0699 | 0.0932 | 32% |
| Rb–Po | 4.005 | 1 | 0.0056 | 0.0159 | 0.0308 | 0.0459 | 0.0687 | 0.0915 | 26% |
| Rb–Po | 4.005 | 1 | 0.0057 | 0.0163 | 0.0316 | 0.0471 | 0.0705 | 0.0939 | 25% |
| Rb–Po | 4.007 | 1 | 0.0058 | 0.0171 | 0.0333 | 0.0497 | 0.0744 | 0.0991 | 27% |
| Rb–Po | 4.007 | 1 | 0.0057 | 0.0161 | 0.0311 | 0.0464 | 0.0695 | 0.0925 | 29% |
| Rb–Po | 4.011 | 1 | 0.0073 | 0.0235 | 0.0460 | 0.0688 | 0.1030 | 0.1372 | 31% |
| Rb–Po | 4.011 | 1 | 0.0058 | 0.0168 | 0.0325 | 0.0485 | 0.0726 | 0.0968 | 32% |
| Rb–Po | 4.025 | 1 | 0.0059 | 0.0172 | 0.0334 | 0.0498 | 0.0746 | 0.0993 | 27% |
| Rb–Po | 4.031 | 1 | 0.0062 | 0.0184 | 0.0358 | 0.0535 | 0.0801 | 0.1067 | 32% |
| Rb–Po | 4.032 | 1 | 0.0064 | 0.0194 | 0.0378 | 0.0564 | 0.0844 | 0.1125 | 23% |
| Rb–Po | 4.043 | 1 | 0.0065 | 0.0195 | 0.0380 | 0.0567 | 0.0848 | 0.1130 | 27% |
| Rb–Po | 4.044 | 1 | 0.0058 | 0.0168 | 0.0325 | 0.0485 | 0.0726 | 0.0968 | 25% |
| Rb–Po | 4.044 | 1 | 0.0059 | 0.0169 | 0.0327 | 0.0488 | 0.0731 | 0.0974 | 30% |
| Rb–Po | 4.044 | 1 | 0.0067 | 0.0202 | 0.0394 | 0.0589 | 0.0882 | 0.1175 | 43% |
| Rb–Po | 4.051 | 1 | 0.0064 | 0.0190 | 0.0370 | 0.0553 | 0.0827 | 0.1102 | 32% |
| Rb–Po | 4.052 | 1 | 0.0063 | 0.0187 | 0.0363 | 0.0542 | 0.0811 | 0.1081 | 26% |
| Rb–Po | 4.053 | 1 | 0.0062 | 0.0182 | 0.0354 | 0.0528 | 0.0789 | 0.1052 | 26% |
| Rb–Po | 4.059 | 1 | 0.0057 | 0.0161 | 0.0313 | 0.0466 | 0.0698 | 0.0930 | 30% |
| Rb–Po | 4.062 | 1 | 0.0059 | 0.0170 | 0.0331 | 0.0494 | 0.0739 | 0.0984 | 25% |
| Rb–Po | 4.066 | 1 | 0.0066 | 0.0202 | 0.0394 | 0.0588 | 0.0880 | 0.1172 | 26% |
| Rb–Po | 4.083 | 1 | 0.0078 | 0.0257 | 0.0504 | 0.0753 | 0.1128 | 0.1503 | 18% |
| Rb–Po | 4.129 | 1 | 0.0075 | 0.0241 | 0.0472 | 0.0705 | 0.1055 | 0.1406 | 39% |
| Rb–Po | 4.163 | 1 | 0.0093 | 0.0328 | 0.0645 | 0.0965 | 0.1446 | 0.1927 | 16% |
| Rb–Po | 4.244 | 1 | 0.0084 | 0.0293 | 0.0576 | 0.0862 | 0.1291 | 0.1720 | 9% |
| Rb–Po | 4.295 | 1 | 0.0104 | 0.0392 | 0.0774 | 0.1158 | 0.1735 | 0.2312 | 1% |
| Rb–Po | 4.396 | 1 | 0.0099 | 0.0358 | 0.0706 | 0.1057 | 0.1583 | 0.2110 | 4% |
| Rb–Po | 4.453 | 1 | 0.0079 | 0.0265 | 0.0519 | 0.0776 | 0.1162 | 0.1549 | 14% |
| Rb–Po | 4.498 | 1 | 0.0087 | 0.0301 | 0.0592 | 0.0884 | 0.1325 | 0.1766 | 0% |
| Rb–Po | 4.588 | 1 | 0.0089 | 0.0319 | 0.0629 | 0.0940 | 0.1408 | 0.1877 | −3% |
| Rb–Po | 4.615 | 1 | 0.0097 | 0.0353 | 0.0696 | 0.1041 | 0.1560 | 0.2079 | −5% |
| Rb–Po | 4.662 | 1 | 0.0081 | 0.0280 | 0.0551 | 0.0823 | 0.1233 | 0.1643 | −4% |
| Rb–Po | 4.683 | 1 | 0.0077 | 0.0257 | 0.0504 | 0.0754 | 0.1129 | 0.1504 | 0% |
| Rb–Po | 4.729 | 1 | 0.0080 | 0.0268 | 0.0526 | 0.0786 | 0.1178 | 0.1569 | 0% |
| Rb–Po | 4.760 | 1 | 0.0092 | 0.0324 | 0.0637 | 0.0953 | 0.1428 | 0.1904 | 1% |
| Rb–Po | 4.766 | 1 | 0.0069 | 0.0219 | 0.0429 | 0.0641 | 0.0960 | 0.1279 | 11% |
| Po–Po | 2.948 | 1 | 0.0015 | 0.0025 | 0.0044 | 0.0064 | 0.0095 | 0.0126 | 90% |
| Po–Po | 2.989 | 1 | 0.0015 | 0.0024 | 0.0043 | 0.0063 | 0.0093 | 0.0124 | 93% |
| Po–Po | 3.180 | 1 | 0.0027 | 0.0067 | 0.0128 | 0.0190 | 0.0284 | 0.0378 | 86% |
| Po–Po | 3.268 | 1 | 0.0025 | 0.0058 | 0.0111 | 0.0165 | 0.0246 | 0.0327 | 84% |
| Po–Po | 3.455 | 1 | 0.0050 | 0.0174 | 0.0342 | 0.0512 | 0.0766 | 0.1021 | 58% |
| Po–Po | 3.521 | 1 | 0.0044 | 0.0146 | 0.0287 | 0.0429 | 0.0642 | 0.0856 | 46% |

Where a shell is narrow, a measurement sees its thermal σ² and the static variance of its lengths added together. By kind, and split at any gap of over 0.2 Å, these are:

| Pair | Contacts in the primitive cell | Mean length (Å) | Static variance (Å²) | Thermal σ² at 20 K (Å²) | At 300 K | Range of lengths (Å) | Range of σ² at 300 K |
| --- | --- | --- | --- | --- | --- | --- | --- |
| V–V | 8 | 2.928 | 0.0294 | 0.0041 | 0.0155 | 2.662 to 3.088 | 0.0104 to 0.0214 |
| Rb–V | 54 | 4.830 | 0.0196 | 0.0074 | 0.0575 | 4.568 to 5.091 | 0.0363 to 0.1113 |
| V–Po | 54 | 2.765 | 0.0293 | 0.0025 | 0.0095 | 2.531 to 3.091 | 0.0027 to 0.0218 |
| Rb–Po | 115 | 4.011 | 0.0437 | 0.0058 | 0.0487 | 3.680 to 4.766 | 0.0224 to 0.1158 |
| Po–Po | 6 | 3.227 | 0.0461 | 0.0029 | 0.0237 | 2.948 to 3.521 | 0.0063 to 0.0512 |

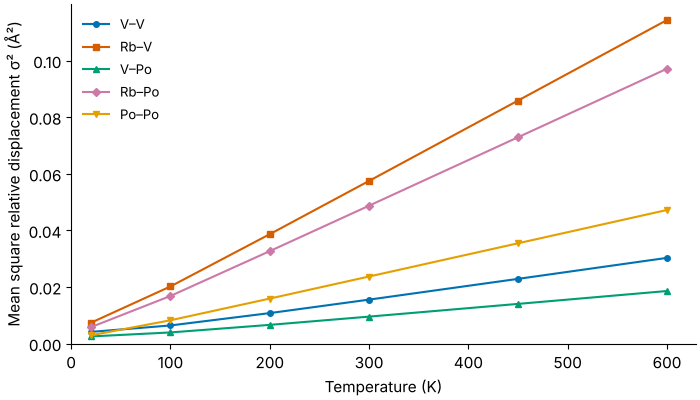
The mean σ² of each kind of near contact in S8. A stiff bond has a small value that rises slowly.

#### Pair distribution

Every pair within 13.5 Å adds a Gaussian of variance σ² at its distance. With ρᵢⱼ(r) the pairs of two elements per Å and per atom, each counted from both of its atoms, ρ the atoms per Å³ and w an element's weight, G(r) = Σ wᵢ·wⱼ·ρᵢⱼ(r)/(⟨w⟩²·r) − 4πr·ρ. Here ρ = 1/36.783. For X-rays w is taken as the atomic number. At 300 K, in 1/Å²:

| r (Å) | X-rays |
| --- | --- |
| 1.20 | −0.41 |
| 1.30 | −0.44 |
| 1.40 | −0.48 |
| 1.50 | −0.51 |
| 1.60 | −0.55 |
| 1.70 | −0.58 |
| 1.80 | −0.61 |
| 1.90 | −0.65 |
| 2.00 | −0.68 |
| 2.10 | −0.72 |
| 2.20 | −0.75 |
| 2.30 | −0.79 |
| 2.40 | −0.80 |
| 2.50 | −0.35 |
| 2.60 | 0.09 |
| 2.70 | −0.16 |
| 2.80 | −0.40 |
| 2.90 | −0.34 |
| 3.00 | −0.35 |
| 3.10 | −0.64 |
| 3.20 | −0.82 |
| 3.30 | −0.89 |
| 3.40 | −0.87 |
| 3.50 | −0.63 |
| 3.60 | −0.05 |
| 3.70 | 0.94 |
| 3.80 | 2.23 |
| 3.90 | 3.48 |
| 4.00 | 3.86 |
| 4.10 | 2.86 |
| 4.20 | 1.23 |
| 4.30 | 0.01 |
| 4.40 | −0.60 |
| 4.50 | −0.86 |
| 4.60 | −0.94 |
| 4.70 | −0.93 |
| 4.80 | −0.87 |
| 4.90 | −0.83 |
| 5.00 | −0.81 |
| 5.10 | −0.80 |
| 5.20 | −0.76 |
| 5.30 | −0.65 |
| 5.40 | −0.42 |
| 5.50 | −0.03 |
| 5.60 | 0.25 |
| 5.70 | 0.02 |
| 5.80 | −0.51 |
| 5.90 | −0.87 |
| 6.00 | −0.95 |
| 6.10 | −0.86 |
| 6.20 | −0.73 |
| 6.30 | −0.63 |
| 6.40 | −0.49 |
| 6.50 | −0.17 |
| 6.60 | 0.42 |
| 6.70 | 1.16 |
| 6.80 | 1.71 |
| 6.90 | 1.78 |
| 7.00 | 1.36 |
| 7.10 | 0.76 |
| 7.20 | 0.33 |
| 7.30 | 0.21 |
| 7.40 | 0.32 |
| 7.50 | 0.44 |
| 7.60 | 0.48 |
| 7.70 | 0.45 |
| 7.80 | 0.41 |
| 7.90 | 0.31 |
| 8.00 | 0.06 |

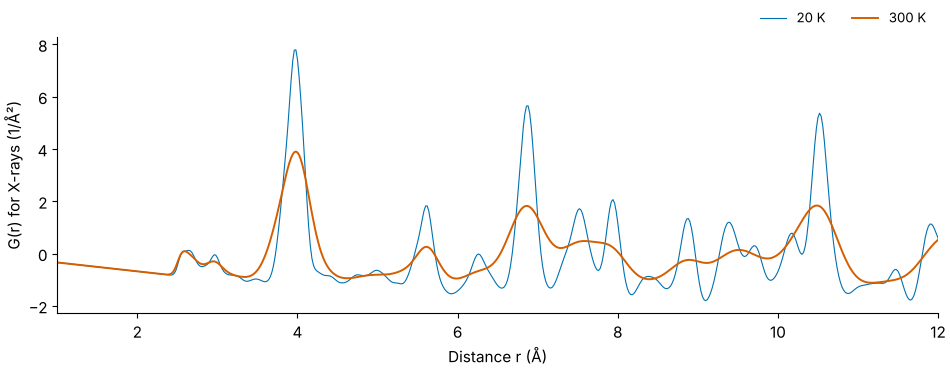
The reduced pair distribution function of S8 at 20 and 300 K, weighted for X-rays. The peaks' widths come from harmonic vibration alone, with no instrument's blur.

#### Kinetic energies and isotopes

An atom's kinetic energy K is half of its share of every mode's energy, and its mean force constant is its mass times its mean square angular frequency. K exceeds the classical 3kT/2 by an amount that, when hot, goes as the force constant over the mass, so among one element's sites the stiffest draws the heavy isotopes most. Modes too soft to count elsewhere are given their classical energy here. For a nominal isotope one unit heavier than the element's mean mass m, whether or not it has one, ln β = (K/kT − 3/2)/(m + 1), to first order in the mass. For the first site below at 300 K that is (41.270/25.852 − 1.5)/(50.94 + 1) = 1.86×10⁻³. Between two phases at equilibrium the difference of their 1000 ln β is the vibrational part of the fractionation, per thousand. In the heaviest elements the nucleus's size matters more.

| Element | Atoms | Nearest neighbour (Å) | K at 20 K (meV) | K at 300 K | K at 600 K | Force constant (N/m) | 1000 ln β at 300 K | At 600 K |
| --- | --- | --- | --- | --- | --- | --- | --- | --- |
| V | 1 | 2.666 | 16.319 | 41.270 | 78.817 | 102 | 1.86 | 0.47 |
| V | 1 | 2.559 | 21.108 | 42.832 | 79.619 | 168 | 3.02 | 0.77 |
| V | 1 | 2.533 | 23.060 | 43.704 | 80.075 | 205 | 3.67 | 0.94 |
| V | 1 | 2.641 | 15.629 | 41.066 | 78.712 | 94 | 1.70 | 0.43 |
| V | 1 | 2.662 | 13.714 | 40.617 | 78.485 | 75 | 1.37 | 0.35 |
| V | 1 | 2.648 | 16.679 | 41.392 | 78.879 | 107 | 1.95 | 0.49 |
| V | 1 | 2.558 | 21.476 | 42.971 | 79.692 | 174 | 3.12 | 0.80 |
| V | 1 | 2.531 | 24.190 | 44.117 | 80.289 | 222 | 3.98 | 1.02 |
| V | 1 | 2.630 | 16.347 | 41.267 | 78.815 | 102 | 1.85 | 0.47 |
| V | 1 | 2.670 | 13.750 | 40.615 | 78.483 | 75 | 1.37 | 0.35 |
| Rb | 1 | 3.806 | 5.385 | 39.019 | 77.677 | 16 | 0.11 | 0.03 |
| Rb | 1 | 3.901 | 5.978 | 39.081 | 77.708 | 21 | 0.14 | 0.03 |
| Rb | 1 | 3.804 | 4.897 | 38.974 | 77.654 | 13 | 0.09 | 0.02 |
| Rb | 1 | 3.820 | 5.887 | 39.070 | 77.702 | 20 | 0.13 | 0.03 |
| Rb | 1 | 3.685 | 5.597 | 39.042 | 77.688 | 18 | 0.12 | 0.03 |
| Rb | 1 | 3.874 | 5.632 | 39.043 | 77.689 | 18 | 0.12 | 0.03 |
| Rb | 1 | 3.815 | 5.892 | 39.073 | 77.704 | 20 | 0.13 | 0.03 |
| Rb | 1 | 3.871 | 4.827 | 38.962 | 77.648 | 13 | 0.08 | 0.02 |
| Rb | 1 | 3.770 | 5.821 | 39.066 | 77.700 | 20 | 0.13 | 0.03 |
| Rb | 1 | 3.680 | 5.762 | 39.060 | 77.697 | 19 | 0.13 | 0.03 |
| Po | 1 | 2.648 | 6.702 | 39.293 | 77.815 | 86 | not calculated | not calculated |
| Po | 1 | 2.699 | 6.709 | 39.294 | 77.816 | 86 | not calculated | not calculated |
| Po | 1 | 2.674 | 6.623 | 39.280 | 77.809 | 84 | not calculated | not calculated |
| Po | 1 | 2.859 | 5.976 | 39.127 | 77.731 | 58 | not calculated | not calculated |
| Po | 1 | 2.865 | 5.949 | 39.134 | 77.734 | 59 | not calculated | not calculated |
| Po | 1 | 2.684 | 5.618 | 39.110 | 77.723 | 55 | not calculated | not calculated |
| Po | 1 | 2.641 | 6.551 | 39.243 | 77.790 | 78 | not calculated | not calculated |
| Po | 1 | 2.649 | 6.616 | 39.249 | 77.793 | 79 | not calculated | not calculated |
| Po | 1 | 2.637 | 6.587 | 39.250 | 77.793 | 79 | not calculated | not calculated |
| Po | 1 | 2.535 | 6.235 | 39.274 | 77.807 | 83 | not calculated | not calculated |
| Po | 1 | 2.536 | 6.462 | 39.312 | 77.826 | 90 | not calculated | not calculated |
| Po | 1 | 2.533 | 6.165 | 39.264 | 77.802 | 82 | not calculated | not calculated |
| Po | 1 | 2.558 | 6.534 | 39.282 | 77.811 | 85 | not calculated | not calculated |
| Po | 1 | 2.595 | 6.645 | 39.277 | 77.808 | 84 | not calculated | not calculated |
| Po | 1 | 2.605 | 6.278 | 39.219 | 77.778 | 74 | not calculated | not calculated |
| Po | 1 | 2.666 | 6.735 | 39.294 | 77.816 | 86 | not calculated | not calculated |
| Po | 1 | 2.692 | 6.587 | 39.277 | 77.807 | 83 | not calculated | not calculated |
| Po | 1 | 2.699 | 6.686 | 39.292 | 77.815 | 86 | not calculated | not calculated |
| Po | 1 | 2.860 | 5.699 | 39.101 | 77.718 | 54 | not calculated | not calculated |
| Po | 1 | 2.787 | 5.919 | 39.128 | 77.732 | 58 | not calculated | not calculated |
| Po | 1 | 2.595 | 6.036 | 39.189 | 77.763 | 69 | not calculated | not calculated |
| Po | 1 | 2.649 | 6.650 | 39.250 | 77.793 | 79 | not calculated | not calculated |
| Po | 1 | 2.630 | 6.533 | 39.246 | 77.792 | 78 | not calculated | not calculated |
| Po | 1 | 2.662 | 6.590 | 39.243 | 77.790 | 78 | not calculated | not calculated |
| Po | 1 | 2.547 | 6.182 | 39.261 | 77.801 | 81 | not calculated | not calculated |
| Po | 1 | 2.549 | 6.425 | 39.293 | 77.816 | 87 | not calculated | not calculated |
| Po | 1 | 2.531 | 6.591 | 39.320 | 77.830 | 91 | not calculated | not calculated |
| Po | 1 | 2.582 | 6.393 | 39.248 | 77.793 | 79 | not calculated | not calculated |
| Po | 1 | 2.559 | 6.455 | 39.272 | 77.805 | 83 | not calculated | not calculated |
| Po | 1 | 2.612 | 6.353 | 39.226 | 77.782 | 75 | not calculated | not calculated |

### Limits

As a test, six supercells were drawn from the harmonic phonons' own distribution of displacements, with zero-point motion. This is the rms force that the harmonic constants miss in them, as a share of the whole, at the first of 100, 300 and 600 K where it passes 40%. A large share need not shift an element's mean frequency much.

| T (K) | All atoms of S8 | V | Rb | Po |
| --- | --- | --- | --- | --- |
| 300 | 38% | 40% | 40% | 37% |
| 600 | 48% | 48% | 59% | 45% |

The motion is harmonic, so the peaks are symmetric. These values have no error bar of their own. In S8 48% of the rms force at 600 K isn't harmonic, so its values at that temperature and above are rough. For V in S8 40% of the rms force isn't harmonic at 300 K, so that element's motion is rough from there. No separate long-range electric term is added to the phonons, so the splitting of longitudinal from transverse optical modes is missing at Γ and rough near it. The Rb–Po shell has no clear end, as the next distance after 4.766 Å is 4.957 Å. No neutron scattering length is tabulated for Po in pymatgen, so no G(r) is given for neutrons.
